# Simulated properties of LiInAgAuI6, polymorph F2

The nominal charges in LiInAgAuI6 are Li +1, In +3, Ag +1, Au +1 and I -1. A structure search gave the polymorphs and their orderings their names. “The learned potential” is the interatomic potential of that search. Our DFT code, like VASP, is a plane-wave DFT code. These logs supplement a report on the compound, whose other calculations supply the inputs that aren't derived here.

F2-6, an ordering of polymorph F2, as relaxed in r²SCAN+rVV10 with no U, in fractional coordinates:
P1; a 11.892, b 11.981, c 12.095, α 105.0, β 103.7, γ 107.6
Li 0.089 0.913 0.502
Li 0.585 0.409 0.501
Li 0.405 0.587 0.002
Li 0.581 0.404 0.997
In 0.753 0.252 0.249
In 0.247 0.757 0.247
In 0.751 0.247 0.746
In 0.253 0.751 0.750
Ag 0.929 0.094 0.483
Ag 0.403 0.575 0.473
Ag 0.086 0.935 0.990
Ag 0.929 0.088 0.988
Au 0.492 0.498 0.258
Au 0.995 0.994 0.767
Au 0.496 0.496 0.755
Au 0.003 0.009 0.266
I 0.142 0.137 0.688
I 0.832 0.833 0.815
I 0.656 0.640 0.470
I 0.351 0.357 0.036
I 0.968 0.319 0.441
I 0.712 0.037 0.067
I 0.538 0.198 0.308
I 0.795 0.461 0.186
I 0.466 0.799 0.197
I 0.182 0.539 0.296
I 0.303 0.967 0.442
I 0.040 0.714 0.058
I 0.151 0.159 0.195
I 0.858 0.841 0.321
I 0.639 0.638 0.974
I 0.353 0.352 0.536
I 0.966 0.310 0.936
I 0.710 0.036 0.559
I 0.537 0.192 0.806
I 0.796 0.462 0.693
I 0.462 0.793 0.684
I 0.198 0.538 0.807
I 0.313 0.967 0.942
I 0.038 0.705 0.569
Li has 4 I at 2.74–2.80 Å; In has 4 I at 2.73–2.75 Å; Ag has 4 I at 2.79–2.92 Å; Au has 2 I at 2.57–2.59 Å.
By those neighbours, the Li polyhedra share edges with one another and form isolated groups; no two In share an anion; the Ag polyhedra share edges with one another and form isolated groups; no two Au share an anion. All the bonds between cations and anions together form sheets.

F2-1, one ordering of polymorph F2, as relaxed in r²SCAN+rVV10 with no U, in fractional coordinates:
Cm; a 14.063, b 19.173, c 6.060, α 90.0, β 114.4, γ 90.0
Li 4b 0.506 0.591 0.005
In 4b 0.498 0.247 0.503
Ag 4b 0.491 0.923 0.025
Au 2a 0.501 0.000 0.461
Au 2a 0.006 0.000 0.500
I 2a 0.148 0.000 0.936
I 2a 0.864 0.000 0.063
I 2a 0.667 0.000 0.376
I 2a 0.352 0.000 0.605
I 4b 0.633 0.328 0.389
I 4b 0.370 0.333 0.620
I 4b 0.359 0.172 0.117
I 4b 0.625 0.162 0.871
Li has 4 I at 2.75–2.80 Å; In has 4 I at 2.74–2.75 Å; Ag has 4 I at 2.81–2.91 Å; Au has 2 I at 2.57–2.59 Å.
By those neighbours, the Li polyhedra share edges with one another and form isolated groups; no two In share an anion; the Ag polyhedra share edges with one another and form isolated groups; no two Au share an anion. All the bonds between cations and anions together form sheets.

A calculation below may use another cell or other axes, or relax the structure again.

## Charges and bonding of LiInAgAuI6 in polymorph F2

Values are for ordering F2-6 (P1) alone. It stands for 87% of this polymorph's weight at 300 K, which includes any orderings that have no DFT of their own.

Bader's analysis divides space at the surfaces across which the electron density has no gradient, so that each nucleus has a basin. The basins were found in the density of all electrons, rebuilt from the projector-augmented waves, with the weights of Yu and Trinkle in critic2. The smooth valence density was then added up in them, since a grid can't resolve the cusps at the nuclei.

The cell has 40 atoms, and these vectors in Å, which fix the axes x, y and z and all fractional coordinates: a₁ = (11.8919, 0.0306, 0.1124); a₂ = (-3.6606, 11.4075, 0.0965); a₃ = (-2.9535, -4.3382, 10.8969). The density is that of r²SCAN+rVV10 in VASP at 600 eV, on a 2×2×2 mesh of k-points, and is tabulated on a grid of 200×200×216 points.

```
       N       E                     dE             d eps       ncg     rms          rms(c)
DAV:   1    -0.984969087017E+03   -0.98497E+03   -0.99413E+00  6570   0.155E+01    0.102E+01
DAV:   2    -0.985012229263E+03   -0.43142E-01   -0.88809E-01  7680   0.672E+00    0.611E+00
DAV:   3    -0.985013039519E+03   -0.81026E-03   -0.15315E-01  7620   0.271E+00    0.229E+00
DAV:   4    -0.985014945357E+03   -0.19058E-02   -0.30452E-02  7515   0.121E+00    0.576E-01
DAV:   5    -0.985014834931E+03    0.11043E-03   -0.10631E-02  7530   0.732E-01    0.376E-01
DAV:   6    -0.985015007597E+03   -0.17267E-03   -0.21233E-03  7350   0.379E-01    0.144E-01
DAV:   7    -0.985015047852E+03   -0.40255E-04   -0.32901E-04  7575   0.143E-01    0.691E-02
DAV:   8    -0.985015058944E+03   -0.11092E-04   -0.18628E-04  5610   0.128E-01    0.432E-02
DAV:   9    -0.985015065881E+03   -0.69363E-05   -0.10102E-04  5265   0.423E-02
   1 F= -.98501507E+03 E0= -.98501507E+03  d E =-.476957E-76
```

This is critic2's table, with the atoms in order of atomic number. Volumes are in bohr³, each of 0.14818 Å³. The last column has the valence electrons in each basin, and the columns cp, ncp and mult, which label the sites, aren't used. Nor are Pop and Lap, the sums of the whole density and its Laplacian, which the cusps spoil.

```
* Integrated atomic properties
# Integrable properties 1 to 4
# Id   cp   ncp   Name  Z   mult     Volume            Pop             Lap          electrons
  1    1    1      Li   3   --   2.79005792E+01  2.10878056E+00 -3.41212792E-02  2.10912973E+00
  2    2    2      Li   3   --   2.79284179E+01  2.10823577E+00  7.96707384E-02  2.10813360E+00
  3    3    3      Li   3   --   2.79880197E+01  2.10937076E+00 -4.36040114E-02  2.10942291E+00
  4    4    4      Li   3   --   2.81795352E+01  2.10822112E+00  5.74982241E-02  2.10837387E+00
  5    5    5      Ag   47  --   1.58847855E+02  4.55417166E+01 -7.41466928E-01  1.86731238E+01
  6    6    6      Ag   47  --   1.58979468E+02  4.52859251E+01 -1.01513473E+00  1.86705853E+01
  7    7    7      Ag   47  --   1.51326212E+02  4.66632646E+01 -1.20264101E+00  1.86590816E+01
  8    8    8      Ag   47  --   1.51617926E+02  4.51639622E+01  1.15299109E+00  1.86625166E+01
  9    9    9      In   49  --   1.48958809E+02  4.62414630E+01 -8.67123355E-01  1.18627072E+01
  10   10   10     In   49  --   1.48989563E+02  4.66032814E+01 -4.87706013E-01  1.18642291E+01
  11   11   11     In   49  --   1.49223832E+02  4.77444389E+01  7.23033880E-01  1.18627248E+01
  12   12   12     In   49  --   1.49269073E+02  4.64764223E+01 -3.10514263E-01  1.18621595E+01
  13   13   13     I    53  --   3.09675641E+02  5.16204127E+01  6.38012719E-01  7.30246207E+00
  14   14   14     I    53  --   2.80440378E+02  5.14819277E+01  6.68375695E-01  7.14041321E+00
  15   15   15     I    53  --   3.01001846E+02  5.19108675E+01 -7.22887576E-01  7.28001387E+00
  16   16   16     I    53  --   3.29176486E+02  5.19799848E+01 -1.69756012E+00  7.42780344E+00
  17   17   17     I    53  --   3.20182133E+02  5.17202501E+01  2.34875534E+00  7.34403981E+00
  18   18   18     I    53  --   3.34600010E+02  5.18033997E+01  8.31982111E-01  7.37076583E+00
  19   19   19     I    53  --   3.56334061E+02  5.19035484E+01  7.21369066E+00  7.50119996E+00
  20   20   20     I    53  --   3.52750118E+02  6.43479103E+01 -1.71871440E+01  7.50440415E+00
  21   21   21     I    53  --   3.56992734E+02  5.19548505E+01  7.65845663E+00  7.49860688E+00
  22   22   22     I    53  --   3.19785812E+02  5.17710767E+01 -2.37325959E+00  7.35262542E+00
  23   23   23     I    53  --   3.54442100E+02  5.18329431E+01  2.22254313E-01  7.49925367E+00
  24   24   24     I    53  --   3.31814761E+02  5.24229055E+01  1.16422922E+00  7.37512746E+00
  25   25   25     I    53  --   2.79716737E+02  5.26524299E+01  1.61078106E-01  7.16171403E+00
  26   26   26     I    53  --   3.05126684E+02  5.16374697E+01 -1.08272176E+00  7.27637494E+00
  27   27   27     I    53  --   3.27220880E+02  5.18242851E+01  1.26580653E+00  7.41752550E+00
  28   28   28     I    53  --   3.03942411E+02  5.16227946E+01 -2.52775454E-01  7.29630879E+00
  29   29   29     I    53  --   3.22635655E+02  5.37479524E+01  1.68386389E+00  7.35453614E+00
  30   30   30     I    53  --   3.34470793E+02  5.24281417E+01  1.01480854E+00  7.37139949E+00
  31   31   31     I    53  --   3.57836501E+02  5.19900660E+01  3.91499320E+00  7.50544866E+00
  32   32   32     I    53  --   3.50987218E+02  5.19026542E+01  7.07815820E+00  7.50151955E+00
  33   33   33     I    53  --   3.32612010E+02  5.17373512E+01 -6.46205830E+00  7.37111774E+00
  34   34   34     I    53  --   3.53979981E+02  5.18288836E+01  8.29771589E+00  7.49994477E+00
  35   35   35     I    53  --   3.28850724E+02  5.16741945E+01 -1.89547636E+00  7.35821172E+00
  36   36   36     I    53  --   3.49862827E+02  5.27882271E+01 -6.33470694E-01  7.50111110E+00
  37   37   37     Au   79  --   2.10199421E+02  7.52693162E+01  5.15935518E+00  1.90660675E+01
  38   38   38     Au   79  --   1.99130607E+02  7.83563586E+01 -1.81201487E-01  1.90492575E+01
  39   39   39     Au   79  --   2.17832138E+02  8.06340698E+01 -1.36333507E+01  1.90669624E+01
  40   40   40     Au   79  --   2.04181451E+02  7.72107021E+01 -5.10512562E-01  1.90535972E+01
------------------------------------------------------------------------------------------------
  Sum                            1.00549914E+04  1.95021006E+03 -2.55800936E-11  3.84000001E+02
```

critic2 took 21.9 s, reading the grids included, with 16 threads (Intel(R) Xeon(R) Processor).

The basins hold 384.000 of the cell's 384 valence electrons, and fill 1490.00 of its 1490.00 Å³. An atom's charge is the valence count that the calculation gives it, less the electrons N in its basin. Its radius is that of a sphere of the basin's volume.

| Site | Atoms | Fractional position | Valence | N | Charge (e) | Volume (Å³) | Radius (Å) |
| --- | --- | --- | --- | --- | --- | --- | --- |
| Li1 | 1 | 0.089 0.913 0.502 | 3 | 2.109 | +0.891 | 4.13 | 1.00 |
| Li2 | 1 | 0.585 0.409 0.501 | 3 | 2.108 | +0.892 | 4.14 | 1.00 |
| Li3 | 1 | 0.405 0.587 0.002 | 3 | 2.109 | +0.891 | 4.15 | 1.00 |
| Li4 | 1 | 0.581 0.404 0.997 | 3 | 2.108 | +0.892 | 4.18 | 1.00 |
| In1 | 1 | 0.753 0.252 0.249 | 13 | 11.863 | +1.137 | 22.07 | 1.74 |
| In2 | 1 | 0.247 0.757 0.247 | 13 | 11.864 | +1.136 | 22.08 | 1.74 |
| In3 | 1 | 0.751 0.247 0.746 | 13 | 11.863 | +1.137 | 22.11 | 1.74 |
| In4 | 1 | 0.253 0.751 0.750 | 13 | 11.862 | +1.138 | 22.12 | 1.74 |
| Ag1 | 1 | 0.929 0.094 0.483 | 19 | 18.673 | +0.327 | 23.54 | 1.78 |
| Ag2 | 1 | 0.403 0.575 0.473 | 19 | 18.671 | +0.329 | 23.56 | 1.78 |
| Ag3 | 1 | 0.086 0.935 0.990 | 19 | 18.659 | +0.341 | 22.42 | 1.75 |
| Ag4 | 1 | 0.929 0.088 0.988 | 19 | 18.663 | +0.337 | 22.47 | 1.75 |
| Au1 | 1 | 0.492 0.498 0.258 | 19 | 19.066 | -0.066 | 31.15 | 1.95 |
| Au2 | 1 | 0.995 0.994 0.767 | 19 | 19.049 | -0.049 | 29.51 | 1.92 |
| Au3 | 1 | 0.496 0.496 0.755 | 19 | 19.067 | -0.067 | 32.28 | 1.98 |
| Au4 | 1 | 0.003 0.009 0.266 | 19 | 19.054 | -0.054 | 30.26 | 1.93 |
| I1 | 1 | 0.142 0.137 0.688 | 7 | 7.303 | -0.303 | 45.89 | 2.22 |
| I2 | 1 | 0.832 0.833 0.815 | 7 | 7.140 | -0.140 | 41.56 | 2.15 |
| I3 | 1 | 0.656 0.640 0.470 | 7 | 7.280 | -0.280 | 44.60 | 2.20 |
| I4 | 1 | 0.351 0.357 0.036 | 7 | 7.428 | -0.428 | 48.78 | 2.27 |
| I5 | 1 | 0.968 0.319 0.441 | 7 | 7.344 | -0.344 | 47.45 | 2.25 |
| I6 | 1 | 0.712 0.037 0.067 | 7 | 7.371 | -0.371 | 49.58 | 2.28 |
| I7 | 1 | 0.538 0.198 0.308 | 7 | 7.501 | -0.501 | 52.80 | 2.33 |
| I8 | 1 | 0.795 0.461 0.186 | 7 | 7.504 | -0.504 | 52.27 | 2.32 |
| I9 | 1 | 0.466 0.799 0.197 | 7 | 7.499 | -0.499 | 52.90 | 2.33 |
| I10 | 1 | 0.182 0.539 0.296 | 7 | 7.353 | -0.353 | 47.39 | 2.24 |
| I11 | 1 | 0.303 0.967 0.442 | 7 | 7.499 | -0.499 | 52.52 | 2.32 |
| I12 | 1 | 0.040 0.714 0.058 | 7 | 7.375 | -0.375 | 49.17 | 2.27 |
| I13 | 1 | 0.151 0.159 0.195 | 7 | 7.162 | -0.162 | 41.45 | 2.15 |
| I14 | 1 | 0.858 0.841 0.321 | 7 | 7.276 | -0.276 | 45.22 | 2.21 |
| I15 | 1 | 0.639 0.638 0.974 | 7 | 7.418 | -0.418 | 48.49 | 2.26 |
| I16 | 1 | 0.353 0.352 0.536 | 7 | 7.296 | -0.296 | 45.04 | 2.21 |
| I17 | 1 | 0.966 0.310 0.936 | 7 | 7.354 | -0.354 | 47.81 | 2.25 |
| I18 | 1 | 0.710 0.036 0.559 | 7 | 7.371 | -0.371 | 49.56 | 2.28 |
| I19 | 1 | 0.537 0.192 0.806 | 7 | 7.505 | -0.505 | 53.03 | 2.33 |
| I20 | 1 | 0.796 0.462 0.693 | 7 | 7.502 | -0.502 | 52.01 | 2.32 |
| I21 | 1 | 0.462 0.793 0.684 | 7 | 7.371 | -0.371 | 49.29 | 2.27 |
| I22 | 1 | 0.198 0.538 0.807 | 7 | 7.500 | -0.500 | 52.45 | 2.32 |
| I23 | 1 | 0.313 0.967 0.942 | 7 | 7.358 | -0.358 | 48.73 | 2.27 |
| I24 | 1 | 0.038 0.705 0.569 | 7 | 7.501 | -0.501 | 51.84 | 2.31 |

For an error bar the charges were found again in r²SCAN with lighter settings: 500 eV, a 1×1×1 mesh, a grid of 180×180×180 points and no rVV10.

```
* Integrated atomic properties
# Integrable properties 1 to 4
# Id   cp   ncp   Name  Z   mult     Volume            Pop             Lap          electrons
  1    1    1      Li   3   --   2.81392040E+01  2.10975250E+00 -1.20883453E-01  2.10997028E+00
  2    2    2      Li   3   --   2.81409073E+01  2.10827728E+00 -1.12433680E-02  2.10887175E+00
  3    3    3      Li   3   --   2.81970487E+01  2.10964351E+00  1.21573868E-01  2.11014674E+00
  4    4    4      Li   3   --   2.84143614E+01  2.10849018E+00  1.50541126E-01  2.10922362E+00
  5    5    5      Ag   47  --   1.58542244E+02  4.67058130E+01 -3.98074553E+00  1.86687502E+01
  6    6    6      Ag   47  --   1.58701734E+02  4.50532655E+01 -3.83534193E-01  1.86687201E+01
  7    7    7      Ag   47  --   1.51279627E+02  4.52908220E+01  1.41119422E+00  1.86574182E+01
  8    8    8      Ag   47  --   1.51550205E+02  4.59470381E+01 -1.97629313E+00  1.86606121E+01
  9    9    9      In   49  --   1.48781750E+02  4.61993384E+01 -3.51667940E-01  1.18584045E+01
  10   10   10     In   49  --   1.48783200E+02  4.62184401E+01 -6.93916876E-01  1.18592237E+01
  11   11   11     In   49  --   1.49017252E+02  4.65396824E+01 -6.74492654E-01  1.18584780E+01
  12   12   12     In   49  --   1.49085638E+02  4.63399409E+01 -6.05494895E-01  1.18579118E+01
  13   13   13     I    53  --   3.09552000E+02  5.17369679E+01  5.17553745E-01  7.30354544E+00
  14   14   14     I    53  --   2.80593500E+02  5.32867993E+01 -1.33836905E+00  7.14153829E+00
  15   15   15     I    53  --   3.01136733E+02  5.16286407E+01 -9.88562452E-01  7.28671160E+00
  16   16   16     I    53  --   3.29026169E+02  5.17397369E+01 -2.14447050E+00  7.43139389E+00
  17   17   17     I    53  --   3.20351781E+02  5.18007535E+01  3.70734745E+00  7.34596080E+00
  18   18   18     I    53  --   3.34701338E+02  5.24952168E+01  7.41995663E-01  7.37246672E+00
  19   19   19     I    53  --   3.56503798E+02  5.17851675E+01 -2.15991197E+00  7.50135644E+00
  20   20   20     I    53  --   3.52837512E+02  5.18951582E+01  1.61085541E+00  7.50369464E+00
  21   21   21     I    53  --   3.57124241E+02  5.19387862E+01 -4.31927944E+00  7.49826591E+00
  22   22   22     I    53  --   3.20120947E+02  5.27796050E+01 -2.50012499E-01  7.35423162E+00
  23   23   23     I    53  --   3.54512838E+02  5.16601806E+01  3.54975482E-01  7.50026385E+00
  24   24   24     I    53  --   3.31793638E+02  5.15409657E+01 -1.07795795E+00  7.37596497E+00
  25   25   25     I    53  --   2.79620162E+02  5.16044350E+01 -3.73710006E-01  7.16195831E+00
  26   26   26     I    53  --   3.05234652E+02  5.15695446E+01  1.89607462E-01  7.27772716E+00
  27   27   27     I    53  --   3.27086149E+02  5.23327241E+01  1.03240193E+00  7.42219437E+00
  28   28   28     I    53  --   3.04078454E+02  5.13902636E+01 -9.81174129E-01  7.30233129E+00
  29   29   29     I    53  --   3.22809237E+02  5.17545259E+01  1.49478608E+00  7.35666420E+00
  30   30   30     I    53  --   3.34596471E+02  5.17412495E+01 -2.01557227E-01  7.37352817E+00
  31   31   31     I    53  --   3.57950952E+02  5.18225409E+01 -7.41134490E+00  7.50582803E+00
  32   32   32     I    53  --   3.51137016E+02  5.20595370E+01 -2.52771914E+00  7.50160938E+00
  33   33   33     I    53  --   3.32905731E+02  5.22281088E+01 -3.44203635E+00  7.37225343E+00
  34   34   34     I    53  --   3.54041600E+02  5.18734991E+01  3.41425538E+00  7.49985149E+00
  35   35   35     I    53  --   3.28991654E+02  5.16080117E+01 -2.48020675E-01  7.35858693E+00
  36   36   36     I    53  --   3.49910504E+02  5.19505692E+01  1.63988071E+00  7.50288210E+00
  37   37   37     Au   79  --   2.09858309E+02  7.37155258E+01  7.12580822E+00  1.90635903E+01
  38   38   38     Au   79  --   1.98560689E+02  8.72089147E+01  1.17270463E+00  1.90431849E+01
  39   39   39     Au   79  --   2.17561303E+02  7.58900590E+01  1.09758797E+01  1.90651738E+01
  40   40   40     Au   79  --   2.03760861E+02  7.74924244E+01  6.01037259E-01  1.90495142E+01
------------------------------------------------------------------------------------------------
  Sum                            1.00549914E+04  1.93726042E+03  5.55500090E-12  3.84000003E+02
```

critic2 took 21.1 s, reading the grids included, with 16 threads (AMD EPYC).

Then they were found with those settings in the hybrid HSE06.

```
       N       E                     dE             d eps       ncg     rms          rms(c)
DAV:   1    -0.100219072021E+03   -0.10022E+03   -0.53263E+00   840   0.187E+01    0.856E+00
DAV:   2    -0.100329516868E+03   -0.11044E+00   -0.89838E-01   900   0.217E+00    0.694E+00
DAV:   3    -0.100327949295E+03    0.15676E-02   -0.48978E-02   960   0.116E+00    0.519E+00
DAV:   4    -0.100324086915E+03    0.38624E-02   -0.13038E-02   900   0.743E-01    0.377E+00
DAV:   5    -0.100322937350E+03    0.11496E-02   -0.15053E-03   420   0.350E-01    0.267E+00
DAV:   6    -0.100322661597E+03    0.27575E-03   -0.36933E-03   660   0.234E-01    0.207E+00
DAV:   7    -0.100322559226E+03    0.10237E-03   -0.28330E-04   420   0.105E-01    0.160E+00
DAV:   8    -0.100322502443E+03    0.56783E-04   -0.23459E-04   420   0.103E-01    0.122E+00
DAV:   9    -0.100322488062E+03    0.14381E-04   -0.17214E-04   420   0.108E-01    0.910E-01
DAV:  10    -0.100322494243E+03   -0.61810E-05   -0.17141E-04   420   0.111E-01    0.707E-01
DAV:  11    -0.100322509723E+03   -0.15480E-04   -0.13774E-04   420   0.101E-01    0.555E-01
DAV:  12    -0.100322527410E+03   -0.17687E-04   -0.11552E-04   420   0.987E-02    0.405E-01
DAV:  13    -0.100322542680E+03   -0.15270E-04   -0.86632E-05   420   0.883E-02    0.321E-01
DAV:  14    -0.100322556390E+03   -0.13710E-04   -0.73986E-05   420   0.837E-02
   1 F= -.10032256E+03 E0= -.10032256E+03  d E =-.693169E-38
```

```
* Integrated atomic properties
# Integrable properties 1 to 4
# Id   cp   ncp   Name  Z   mult     Volume            Pop             Lap          electrons
  1    1    1      Li   3   --   2.86425530E+01  2.11811856E+00 -1.12180071E-01  2.11795389E+00
  2    2    2      Li   3   --   2.86464987E+01  2.11663604E+00 -9.98845546E-03  2.11686185E+00
  3    3    3      Li   3   --   2.87044411E+01  2.11795097E+00  9.95513763E-02  2.11807426E+00
  4    4    4      Li   3   --   2.89344604E+01  2.11686793E+00  1.08889712E-01  2.11720842E+00
  5    5    5      Ag   47  --   1.58415072E+02  4.67153523E+01 -4.00205061E+00  1.86779797E+01
  6    6    6      Ag   47  --   1.58565498E+02  4.50623597E+01 -4.11589216E-01  1.86776818E+01
  7    7    7      Ag   47  --   1.51233594E+02  4.53008105E+01  2.23721276E+00  1.86670701E+01
  8    8    8      Ag   47  --   1.51494784E+02  4.59571793E+01 -1.69811724E+00  1.86704135E+01
  9    9    9      In   49  --   1.48478083E+02  4.61886525E+01 -3.55021058E-01  1.18477209E+01
  10   10   10     In   49  --   1.48482127E+02  4.62079485E+01 -5.57322731E-01  1.18487799E+01
  11   11   11     In   49  --   1.48719178E+02  4.65291724E+01 -7.17505897E-01  1.18479764E+01
  12   12   12     In   49  --   1.48777887E+02  4.63292140E+01 -5.53412320E-01  1.18472401E+01
  13   13   13     I    53  --   3.09984611E+02  5.17453328E+01  4.69075592E-01  7.31089808E+00
  14   14   14     I    53  --   2.80863800E+02  5.32906663E+01 -1.39517073E+00  7.14487215E+00
  15   15   15     I    53  --   3.01421831E+02  5.16344198E+01 -1.34988929E+00  7.29192357E+00
  16   16   16     I    53  --   3.29378667E+02  5.17476760E+01 -1.93239459E+00  7.43808754E+00
  17   17   17     I    53  --   3.20582916E+02  5.18026567E+01  3.69905804E+00  7.34835422E+00
  18   18   18     I    53  --   3.35001173E+02  5.24970370E+01  5.32556567E-01  7.37464048E+00
  19   19   19     I    53  --   3.56604175E+02  5.17860777E+01 -2.67162997E+00  7.50291527E+00
  20   20   20     I    53  --   3.52869588E+02  5.18956599E+01  2.05623284E+00  7.50463916E+00
  21   21   21     I    53  --   3.57252984E+02  5.19395944E+01 -4.70901086E+00  7.49988349E+00
  22   22   22     I    53  --   3.20309286E+02  5.27811820E+01 -9.53196378E-01  7.35637598E+00
  23   23   23     I    53  --   3.54599739E+02  5.16608649E+01  3.11017487E-01  7.50168867E+00
  24   24   24     I    53  --   3.32007223E+02  5.15424599E+01 -9.03814563E-01  7.37788079E+00
  25   25   25     I    53  --   2.80121808E+02  5.16125899E+01 -3.44017872E-01  7.16934278E+00
  26   26   26     I    53  --   3.05482628E+02  5.15753200E+01  3.79482405E-01  7.28268846E+00
  27   27   27     I    53  --   3.27424499E+02  5.23407681E+01  7.35371602E-01  7.42922998E+00
  28   28   28     I    53  --   3.04532884E+02  5.13984906E+01 -1.01648105E+00  7.30989161E+00
  29   29   29     I    53  --   3.22950928E+02  5.17558975E+01  1.12411399E+00  7.35821825E+00
  30   30   30     I    53  --   3.34891186E+02  5.17429261E+01 -4.79850800E-01  7.37585199E+00
  31   31   31     I    53  --   3.57982390E+02  5.18229956E+01 -8.27928717E+00  7.50688074E+00
  32   32   32     I    53  --   3.51209520E+02  5.20604744E+01 -3.26624691E+00  7.50312008E+00
  33   33   33     I    53  --   3.33184475E+02  5.22297995E+01 -4.02487073E+00  7.37479756E+00
  34   34   34     I    53  --   3.54151003E+02  5.18744441E+01  3.68481479E+00  7.50156865E+00
  35   35   35     I    53  --   3.29161140E+02  5.16094478E+01 -6.87700455E-01  7.36055972E+00
  36   36   36     I    53  --   3.49998774E+02  5.19511280E+01  1.50972773E+00  7.50412022E+00
  37   37   37     Au   79  --   2.08327103E+02  7.36887351E+01  8.49233139E+00  1.90365990E+01
  38   38   38     Au   79  --   1.97267659E+02  8.71835753E+01  1.26724094E+00  1.90182146E+01
  39   39   39     Au   79  --   2.15948609E+02  7.58630204E+01  1.27020664E+01  1.90382309E+01
  40   40   40     Au   79  --   2.02386634E+02  7.74665786E+01  1.02200540E+00  1.90235684E+01
------------------------------------------------------------------------------------------------
  Sum                            1.00549914E+04  1.93726008E+03  3.67510467E-11  3.84000003E+02
```

The error bar is the root of the sum of the squares of the two changes in each element's mean. It covers the settings and the choice between these two functionals, and not the choice of how to divide space.

| Element | First run (e) | Lighter settings (e) | HSE06 (e) | ± |
| --- | --- | --- | --- | --- |
| Li | +0.891 | +0.890 | +0.882 | 0.008 |
| In | +1.137 | +1.142 | +1.152 | 0.011 |
| Ag | +0.334 | +0.336 | +0.327 | 0.010 |
| Au | -0.059 | -0.055 | -0.029 | 0.026 |
| I | -0.384 | -0.385 | -0.389 | 0.004 |

Hirshfeld's rule divides space otherwise. It shares the density at each point among the atoms in proportion to their free, neutral densities, and usually gives smaller charges. Here it was applied to the smooth valence density of the first run.

```
* Integrated atomic properties
# Integrable properties 1 to 4
# Id   cp   ncp   Name  Z   mult     Volume            Pop             Lap          electrons
  1    1    1      Li   3   --   1.37080267E+02  2.96826517E+00  1.50987242E+00  2.92825465E+00
  2    2    2      Li   3   --   1.36704990E+02  2.96717202E+00  1.51078490E+00  2.92684489E+00
  3    3    3      Li   3   --   1.40863339E+02  2.95930729E+00  1.44127858E+00  2.91910924E+00
  4    4    4      Li   3   --   1.41997581E+02  2.95669054E+00  1.45035605E+00  2.91717301E+00
  5    5    5      Ag   47  --   1.81405329E+02  4.57554547E+01 -2.81947148E-01  1.88645089E+01
  6    6    6      Ag   47  --   1.81516003E+02  4.55008780E+01 -2.80094332E-01  1.88629529E+01
  7    7    7      Ag   47  --   1.74735476E+02  4.68980728E+01 -1.61316315E-01  1.88720197E+01
  8    8    8      Ag   47  --   1.74614559E+02  4.53969427E+01 -1.76893351E-01  1.88732562E+01
  9    9    9      In   49  --   2.39230159E+02  4.70832302E+01  7.80207907E-01  1.26706058E+01
  10   10   10     In   49  --   2.39468800E+02  4.74433601E+01  7.61750350E-01  1.26704407E+01
  11   11   11     In   49  --   2.41065448E+02  4.85863981E+01  7.69915331E-01  1.26707181E+01
  12   12   12     In   49  --   2.40314054E+02  4.73180382E+01  7.69441804E-01  1.26698522E+01
  13   13   13     I    53  --   2.80511140E+02  5.13805611E+01  4.36462679E-02  7.08693893E+00
  14   14   14     I    53  --   2.69622349E+02  5.13925007E+01  3.67000808E-01  7.07128911E+00
  15   15   15     I    53  --   2.74531386E+02  5.16900600E+01  7.63355008E-02  7.08411235E+00
  16   16   16     I    53  --   2.83939091E+02  5.16229491E+01 -2.47031965E-01  7.09894582E+00
  17   17   17     I    53  --   2.92846566E+02  5.14555138E+01 -1.01864137E-01  7.09496051E+00
  18   18   18     I    53  --   3.02967547E+02  5.15275830E+01 -1.59103284E-01  7.10906247E+00
  19   19   19     I    53  --   3.06657773E+02  5.15011625E+01 -4.78972293E-01  7.11731643E+00
  20   20   20     I    53  --   3.02718503E+02  6.39421073E+01 -5.07635128E-01  7.11729102E+00
  21   21   21     I    53  --   3.08391327E+02  5.15540233E+01 -4.66776266E-01  7.11659522E+00
  22   22   22     I    53  --   2.90582201E+02  5.15008208E+01 -1.16815470E-01  7.09803653E+00
  23   23   23     I    53  --   3.05577032E+02  5.14297492E+01 -4.74962088E-01  7.11491313E+00
  24   24   24     I    53  --   2.99887124E+02  5.21443024E+01 -1.72389264E-01  7.11060251E+00
  25   25   25     I    53  --   2.67970798E+02  5.25426479E+01  3.68961594E-01  7.07295924E+00
  26   26   26     I    53  --   2.78005099E+02  5.14189144E+01  7.51920380E-02  7.08249681E+00
  27   27   27     I    53  --   2.84891458E+02  5.14769190E+01 -2.16059360E-01  7.09905559E+00
  28   28   28     I    53  --   2.75785083E+02  5.13897055E+01  7.37631115E-02  7.08825888E+00
  29   29   29     I    53  --   2.93322985E+02  5.34777700E+01 -1.25627086E-01  7.09969526E+00
  30   30   30     I    53  --   3.03604323E+02  5.21539439E+01 -1.58889162E-01  7.11123455E+00
  31   31   31     I    53  --   3.06159858E+02  5.15813231E+01 -4.94426111E-01  7.11536556E+00
  32   32   32     I    53  --   3.02539972E+02  5.15023943E+01 -4.70091870E-01  7.11995057E+00
  33   33   33     I    53  --   3.00982134E+02  5.14615907E+01 -1.58062724E-01  7.10966997E+00
  34   34   34     I    53  --   3.04972220E+02  5.14278649E+01 -4.70679376E-01  7.11751915E+00
  35   35   35     I    53  --   2.97529338E+02  5.13976374E+01 -1.45615602E-01  7.09682126E+00
  36   36   36     I    53  --   3.01598757E+02  5.23868930E+01 -4.74206242E-01  7.11846885E+00
  37   37   37     Au   79  --   1.98080512E+02  7.51381549E+01 -9.78121697E-01  1.89152013E+01
  38   38   38     Au   79  --   1.91817066E+02  7.82596643E+01 -8.13779527E-01  1.89328605E+01
  39   39   39     Au   79  --   2.04394001E+02  8.05043418E+01 -1.02466049E+00  1.89168561E+01
  40   40   40     Au   79  --   1.96109763E+02  7.71151479E+01 -8.42486377E-01  1.89377868E+01
------------------------------------------------------------------------------------------------
  Sum                            1.00549914E+04  1.95021006E+03 -2.18252194E-10  3.84000001E+02
```

critic2 took 38.6 s, reading the grids included, with 16 threads (Intel(R) Xeon(R) Processor).

| Element | Valence | Mean N | Hirshfeld charge (e) | Bader charge (e) |
| --- | --- | --- | --- | --- |
| Li | 3 | 2.923 | +0.077 | +0.891 |
| In | 13 | 12.670 | +0.330 | +1.137 |
| Ag | 19 | 18.868 | +0.132 | +0.334 |
| Au | 19 | 18.926 | +0.074 | -0.059 |
| I | 7 | 7.102 | -0.102 | -0.384 |

The nominal charges are oxidation states that were assumed with the composition, and not calculated, so they need not be this structure's. Against them the mean Bader charges are Li +0.89 for +1 (89%), In +1.14 for +3 (38%), Ag +0.33 for +1 (33%), Au -0.06 for +1 (the opposite sign) and I -0.38 for -1 (38%).

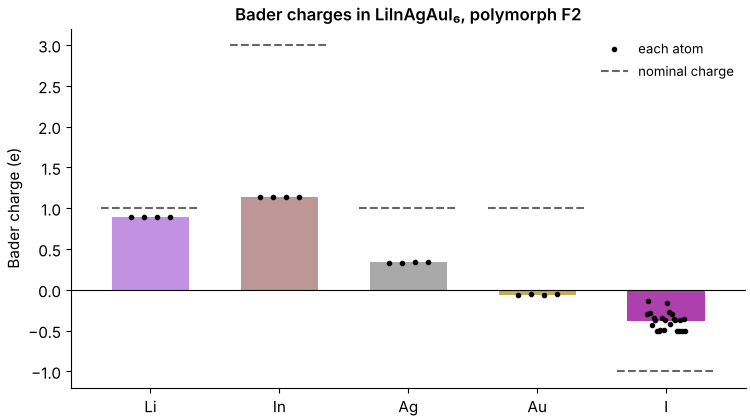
The Bader charge of each atom (dots) and each element's mean (bars), with the assumed nominal charges (dashed).

Neighbours are pairs with no third atom in the sphere that they span, and within 1.2 times either atom's nearest distance, with each distance scaled by the two covalent radii. A contact with under a fifth of the density of the densest one between the same elements is left out, as is one whose line dips twice. Along each pair's straight line the density of all electrons was interpolated, and its least value found. That lies close to the bond critical point of an unbent bond. It is low where closed shells touch, and higher where electrons are shared. Its place divides the distance into two radii.

| Pair | Distance (Å) | In the cell | Least density (e/Å³) | First radius (Å) | Second radius (Å) |
| --- | --- | --- | --- | --- | --- |
| Au3–I15 | 2.569 | 1 | 0.572 | 1.26 | 1.31 |
| Au3–I16 | 2.569 | 1 | 0.573 | 1.26 | 1.31 |
| Au1–I3 | 2.575 | 1 | 0.567 | 1.26 | 1.31 |
| Au4–I14 | 2.577 | 1 | 0.565 | 1.26 | 1.31 |
| Au1–I4 | 2.579 | 1 | 0.562 | 1.26 | 1.32 |
| Au4–I13 | 2.581 | 1 | 0.564 | 1.26 | 1.32 |
| Au2–I2 | 2.582 | 1 | 0.561 | 1.27 | 1.32 |
| Au2–I1 | 2.589 | 1 | 0.554 | 1.27 | 1.32 |
| In3–I18 | 2.735 | 1 | 0.403 | 1.26 | 1.48 |
| In2–I12 | 2.737 | 1 | 0.401 | 1.26 | 1.48 |
| In4–I21 | 2.737 | 1 | 0.401 | 1.26 | 1.48 |
| In1–I6 | 2.738 | 1 | 0.401 | 1.26 | 1.48 |
| In2–I9 | 2.739 | 1 | 0.399 | 1.26 | 1.48 |
| In2–I11 | 2.740 | 1 | 0.398 | 1.26 | 1.48 |
| In3–I20 | 2.740 | 1 | 0.397 | 1.26 | 1.48 |
| In1–I8 | 2.741 | 1 | 0.397 | 1.26 | 1.48 |
| In4–I24 | 2.741 | 1 | 0.397 | 1.26 | 1.48 |
| In1–I7 | 2.744 | 1 | 0.395 | 1.26 | 1.48 |
| In3–I19 | 2.744 | 1 | 0.394 | 1.26 | 1.48 |
| In4–I22 | 2.744 | 1 | 0.395 | 1.26 | 1.48 |
| In3–I17 | 2.748 | 1 | 0.393 | 1.26 | 1.48 |
| In4–I23 | 2.751 | 1 | 0.391 | 1.27 | 1.49 |
| In1–I5 | 2.752 | 1 | 0.391 | 1.27 | 1.49 |
| In2–I10 | 2.754 | 1 | 0.389 | 1.27 | 1.49 |
| Ag1–I5 | 2.788 | 1 | 0.330 | 1.28 | 1.51 |
| Ag2–I10 | 2.794 | 1 | 0.327 | 1.29 | 1.51 |
| Ag4–I17 | 2.813 | 1 | 0.315 | 1.29 | 1.52 |
| Ag3–I23 | 2.827 | 1 | 0.307 | 1.30 | 1.53 |
| Ag2–I3 | 2.882 | 1 | 0.276 | 1.35 | 1.53 |
| Ag1–I14 | 2.885 | 1 | 0.275 | 1.36 | 1.53 |
| Ag3–I13 | 2.893 | 1 | 0.274 | 1.33 | 1.56 |
| Ag4–I13 | 2.893 | 1 | 0.274 | 1.33 | 1.56 |
| Ag2–I16 | 2.895 | 1 | 0.272 | 1.33 | 1.56 |
| Ag2–I21 | 2.897 | 1 | 0.268 | 1.33 | 1.56 |
| Ag1–I1 | 2.898 | 1 | 0.271 | 1.33 | 1.56 |
| Ag4–I2 | 2.906 | 1 | 0.264 | 1.37 | 1.54 |
| Ag4–I6 | 2.909 | 1 | 0.262 | 1.34 | 1.57 |
| Ag3–I2 | 2.911 | 1 | 0.263 | 1.37 | 1.54 |
| Ag1–I18 | 2.916 | 1 | 0.259 | 1.34 | 1.57 |
| Ag3–I12 | 2.917 | 1 | 0.258 | 1.34 | 1.58 |
| Ag1–Au4 | 2.988 | 1 | 0.194 | 1.43 | 1.55 |
| Ag3–Au2 | 2.997 | 1 | 0.191 | 1.44 | 1.56 |
| Ag4–Au2 | 3.002 | 1 | 0.189 | 1.44 | 1.56 |
| Ag2–Au1 | 3.067 | 1 | 0.169 | 1.47 | 1.59 |
| Ag3–Ag4 | 2.986 | 1 | 0.163 | 1.49 | 1.49 |
| Li1–I11 | 2.745 | 1 | 0.097 | 0.85 | 1.89 |
| Li3–I9 | 2.745 | 1 | 0.097 | 0.85 | 1.89 |
| Li1–I24 | 2.752 | 1 | 0.095 | 0.85 | 1.90 |
| Li2–I20 | 2.754 | 1 | 0.095 | 0.85 | 1.90 |
| Li3–I22 | 2.755 | 1 | 0.094 | 0.85 | 1.90 |
| Li4–I8 | 2.756 | 1 | 0.094 | 0.85 | 1.90 |
| Li4–I19 | 2.758 | 1 | 0.094 | 0.85 | 1.90 |
| Li2–I7 | 2.761 | 1 | 0.093 | 0.86 | 1.91 |
| Li3–I15 | 2.779 | 1 | 0.090 | 0.86 | 1.92 |
| Li4–I15 | 2.789 | 1 | 0.089 | 0.86 | 1.92 |
| Li2–I3 | 2.793 | 1 | 0.088 | 0.87 | 1.93 |
| Li3–I4 | 2.796 | 1 | 0.088 | 0.87 | 1.93 |
| Li1–I14 | 2.797 | 1 | 0.087 | 0.87 | 1.93 |
| Li2–I16 | 2.797 | 1 | 0.087 | 0.87 | 1.93 |
| Li1–I1 | 2.801 | 1 | 0.087 | 0.87 | 1.93 |
| Li4–I4 | 2.804 | 1 | 0.086 | 0.87 | 1.93 |
| Li1–Ag1 | 3.305 | 1 | 0.044 | 1.06 | 2.25 |
| Li2–Ag2 | 3.377 | 1 | 0.043 | 1.05 | 2.33 |

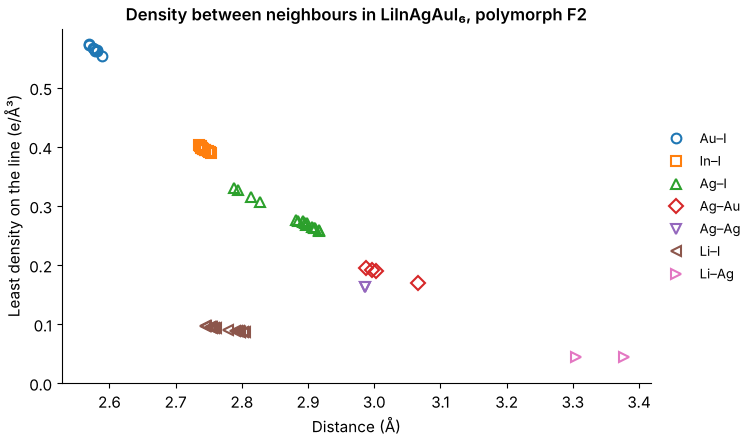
The least electron density on the straight line between each pair of neighbours, against their distance.

This is the density in e/Å³ along the densest contact of each pair of elements, against the share of the way from the first atom to the second.

| Share | Au–I, 2.57 Å | In–I, 2.73 Å | Ag–I, 2.79 Å | Ag–Au, 2.99 Å | Ag–Ag, 2.99 Å | Li–I, 2.75 Å | Li–Ag, 3.31 Å |
| --- | --- | --- | --- | --- | --- | --- | --- |
| 0.15 | 28.2 | 19.7 | 15.9 | 14.1 | 14.1 | 1.27 | 0.58 |
| 0.20 | 11.6 | 9.09 | 8.22 | 6.45 | 6.45 | 0.372 | 0.142 |
| 0.25 | 5.31 | 3.48 | 3.46 | 2.54 | 2.55 | 0.141 | 0.0571 |
| 0.30 | 2.45 | 1.4 | 1.47 | 1.05 | 1.05 | 0.097 | 0.044 |
| 0.35 | 1.25 | 0.69 | 0.699 | 0.493 | 0.491 | 0.109 | 0.045 |
| 0.40 | 0.773 | 0.458 | 0.415 | 0.281 | 0.272 | 0.145 | 0.0504 |
| 0.45 | 0.602 | 0.403 | 0.333 | 0.205 | 0.187 | 0.203 | 0.0593 |
| 0.50 | 0.576 | 0.425 | 0.348 | 0.198 | 0.163 | 0.287 | 0.0737 |
| 0.55 | 0.634 | 0.5 | 0.425 | 0.248 | 0.187 | 0.408 | 0.101 |
| 0.60 | 0.766 | 0.63 | 0.568 | 0.376 | 0.272 | 0.581 | 0.159 |
| 0.65 | 1.01 | 0.844 | 0.797 | 0.671 | 0.492 | 0.837 | 0.287 |
| 0.70 | 1.62 | 1.29 | 1.23 | 1.36 | 1.05 | 1.31 | 0.622 |
| 0.75 | 3.63 | 2.68 | 2.48 | 3.05 | 2.55 | 2.68 | 1.56 |
| 0.80 | 10.7 | 8.01 | 7.3 | 7.24 | 6.45 | 7.86 | 4.35 |
| 0.85 | 28.6 | 24.3 | 23 | 17.3 | 14.1 | 24 | 11.4 |

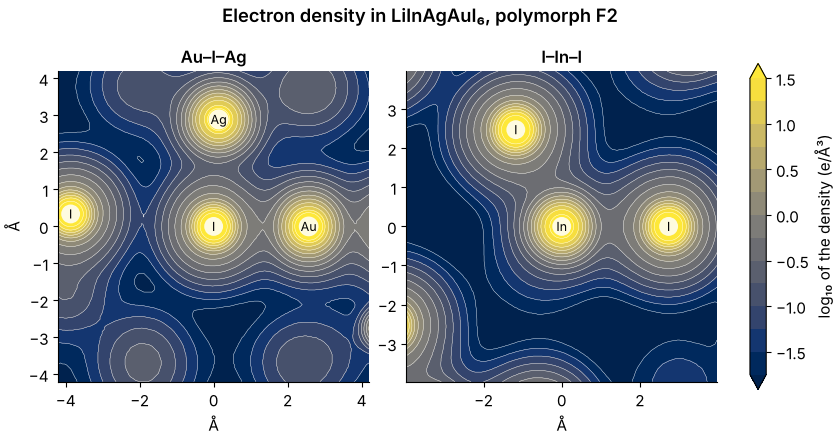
The density of all electrons in planes through Au–I–Ag and I–In–I, with contours a quarter of a decade apart. Atoms within 0.35 Å of a plane are labelled.

The electron localisation function, ELF, is near 1 where electrons pair, 0.5 in a uniform gas, and near 0 between closed shells. It was found from the smooth valence orbitals on a grid of 72×72×72 points, so it is only qualitative near a nucleus, and means nothing inside the cores. These are its values along the same lines.

| Share | Au–I | In–I | Ag–I | Ag–Au | Ag–Ag | Li–I | Li–Ag |
| --- | --- | --- | --- | --- | --- | --- | --- |
| 0.25 | 0.54 | 0.16 | 0.55 | 0.51 | 0.51 | 0.00 | 0.01 |
| 0.30 | 0.42 | 0.23 | 0.39 | 0.36 | 0.37 | 0.03 | 0.02 |
| 0.35 | 0.29 | 0.22 | 0.23 | 0.23 | 0.24 | 0.20 | 0.05 |
| 0.40 | 0.24 | 0.23 | 0.15 | 0.15 | 0.16 | 0.61 | 0.07 |
| 0.45 | 0.31 | 0.39 | 0.19 | 0.12 | 0.12 | 0.85 | 0.09 |
| 0.50 | 0.51 | 0.63 | 0.39 | 0.14 | 0.10 | 0.89 | 0.10 |
| 0.55 | 0.69 | 0.77 | 0.66 | 0.21 | 0.12 | 0.90 | 0.12 |
| 0.60 | 0.79 | 0.81 | 0.82 | 0.28 | 0.16 | 0.91 | 0.14 |
| 0.65 | 0.82 | 0.82 | 0.87 | 0.35 | 0.24 | 0.91 | 0.19 |
| 0.70 | 0.80 | 0.80 | 0.87 | 0.44 | 0.37 | 0.89 | 0.29 |
| 0.75 | 0.75 | 0.75 | 0.84 | 0.54 | 0.51 | 0.86 | 0.44 |

| Pair | Mean ELF where the density is least |
| --- | --- |
| Au–I | 0.46 |
| In–I | 0.43 |
| Ag–I | 0.20 |
| Ag–Au | 0.12 |
| Ag–Ag | 0.10 |
| Li–I | 0.03 |
| Li–Ag | 0.02 |

Its maxima above 0.6 that lie over 0.45 Å from every nucleus mark bonding pairs, lone pairs, or the closed outer shell of an anion or a cation. One this close to a heavy atom can lie inside its core. In a void with almost no density the function is unreliable. Those over 0.5 Å beyond the nearest atom's covalent radius aren't listed. This is the highest beside each site.

| Nearest site | ELF | Fractional position | Distance (Å) | Next nearest | Its distance (Å) |
| --- | --- | --- | --- | --- | --- |
| I17 | 0.92 | 0.958 0.375 0.000 | 0.99 | In3 | 3.09 |
| I5 | 0.92 | 0.958 0.375 0.514 | 1.02 | In1 | 3.17 |
| I23 | 0.92 | 0.319 0.028 0.903 | 0.97 | In4 | 3.09 |
| I10 | 0.92 | 0.167 0.472 0.222 | 0.96 | In2 | 3.16 |
| I21 | 0.92 | 0.458 0.861 0.653 | 0.99 | In4 | 3.05 |
| I12 | 0.92 | 0.042 0.653 0.986 | 0.99 | In2 | 3.15 |
| I6 | 0.92 | 0.639 0.028 0.000 | 0.99 | In1 | 3.13 |
| I18 | 0.92 | 0.639 0.028 0.500 | 0.93 | In3 | 3.08 |
| I1 | 0.92 | 0.153 0.222 0.736 | 0.99 | Au2 | 2.98 |
| I3 | 0.92 | 0.667 0.722 0.472 | 0.94 | Au1 | 2.95 |
| I14 | 0.92 | 0.778 0.819 0.264 | 0.95 | Au4 | 2.93 |
| I16 | 0.92 | 0.264 0.333 0.528 | 0.99 | Au3 | 3.06 |
| I22 | 0.92 | 0.125 0.542 0.833 | 1.01 | In4 | 3.06 |
| I11 | 0.92 | 0.375 0.972 0.500 | 0.95 | In2 | 3.11 |
| I7 | 0.92 | 0.528 0.125 0.333 | 0.99 | In1 | 3.18 |
| I19 | 0.92 | 0.528 0.111 0.819 | 1.00 | In3 | 3.12 |
| I8 | 0.92 | 0.861 0.458 0.153 | 0.97 | In1 | 3.07 |
| I20 | 0.92 | 0.875 0.472 0.681 | 0.96 | In3 | 3.06 |
| I9 | 0.92 | 0.486 0.875 0.181 | 0.95 | In2 | 3.15 |
| I4 | 0.92 | 0.306 0.278 0.042 | 0.97 | Au1 | 2.97 |
| I24 | 0.92 | 0.028 0.625 0.514 | 0.97 | In4 | 3.05 |
| I15 | 0.92 | 0.722 0.681 0.972 | 0.98 | Au3 | 3.01 |
| I13 | 0.92 | 0.139 0.236 0.222 | 0.96 | Ag4 | 2.96 |
| I2 | 0.91 | 0.764 0.861 0.806 | 0.96 | Ag4 | 2.78 |
| Au4 | 0.63 | 0.014 0.056 0.278 | 0.50 | I13 | 2.32 |
| Au2 | 0.63 | 0.000 0.986 0.806 | 0.49 | I2 | 2.31 |
| Au3 | 0.63 | 0.514 0.542 0.778 | 0.50 | I15 | 2.25 |
| Au1 | 0.63 | 0.500 0.472 0.222 | 0.51 | I4 | 2.26 |
| Ag4 | 0.62 | 0.931 0.125 0.972 | 0.52 | I17 | 2.30 |
| Ag1 | 0.62 | 0.917 0.056 0.444 | 0.52 | I14 | 2.40 |
| Ag3 | 0.62 | 0.097 0.972 0.028 | 0.51 | I13 | 2.39 |
| Ag2 | 0.62 | 0.375 0.569 0.431 | 0.51 | I10 | 2.33 |
| Li4 | 0.62 | 0.583 0.264 0.986 | 1.66 | I19 | 1.99 |

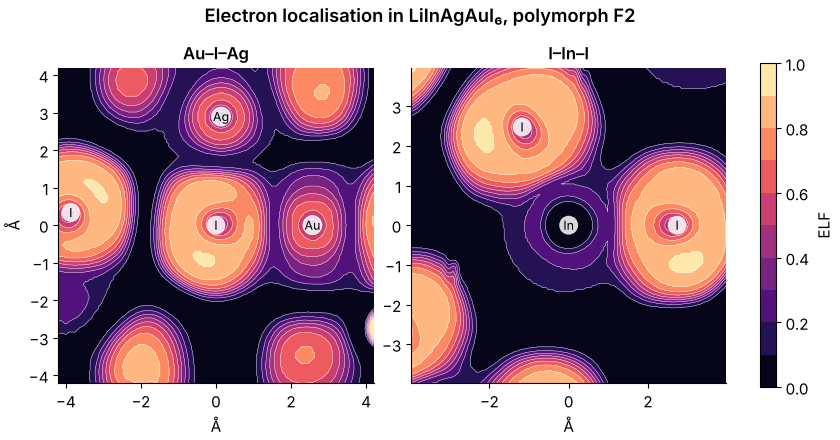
The electron localisation function of the valence electrons in planes through Au–I–Ag and I–In–I. Atoms within 0.35 Å of a plane are labelled, and values inside their cores mean nothing. Any specks or ragged edges where the density is low are numerical noise.

VASP averages an electron's electrostatic energy in the smooth density over a small sphere round each nucleus. Between atoms of one element, a lower energy tends to bind the core electrons more tightly. It isn't a core level, which also feels exchange and correlation, and the true shape of the atom's own shells inside its sphere. So calculated core levels can split by more or less. These are VASP's values in eV, with the atoms in order of atomic number.

```
 average (electrostatic) potential at core
       1 -43.6654       2 -43.6697       3 -43.6388       4 -43.6651       5 -96.3071
       6 -96.2886       7 -96.3804       8 -96.3870       9 -82.2189      10 -82.2064
      11 -82.1920      12 -82.2120      13 -98.4442      14 -98.5248      15 -98.4495
      16 -98.3610      17 -98.3750      18 -98.2856      19 -98.2006      20 -98.1847
      21 -98.2058      22 -98.3512      23 -98.2081      24 -98.2445      25 -98.5644
      26 -98.4507      27 -98.3280      28 -98.4419      29 -98.3286      30 -98.2549
      31 -98.1877      32 -98.1701      33 -98.2577      34 -98.2017      35 -98.3380
      36 -98.2077      37 -96.4145      38 -96.5200      39 -96.3026      40 -96.4191
```

| Site | Energy at the core (eV) | Below the element's mean (eV) | Madelung potential of the Bader charges (V) | Of the nominal charges (V) |
| --- | --- | --- | --- | --- |
| Li1 | -43.665 | +0.01 | -5.71 | -7.41 |
| Li2 | -43.670 | +0.01 | -5.73 | -7.60 |
| Li3 | -43.639 | -0.02 | -5.64 | -7.63 |
| Li4 | -43.665 | +0.01 | -5.60 | -7.77 |
| In1 | -82.219 | +0.01 | -7.09 | -18.10 |
| In2 | -82.206 | 0.00 | -7.05 | -18.06 |
| In3 | -82.192 | -0.02 | -7.14 | -18.15 |
| In4 | -82.212 | 0.00 | -7.13 | -18.15 |
| Ag1 | -96.307 | -0.03 | -2.45 | -6.74 |
| Ag2 | -96.289 | -0.05 | -2.44 | -7.04 |
| Ag3 | -96.380 | +0.04 | -2.64 | -6.26 |
| Ag4 | -96.387 | +0.05 | -2.62 | -6.23 |
| Au1 | -96.415 | 0.00 | +0.46 | -7.07 |
| Au2 | -96.520 | +0.11 | +0.03 | -6.40 |
| Au3 | -96.303 | -0.11 | +0.37 | -7.57 |
| Au4 | -96.419 | +0.01 | +0.06 | -6.68 |
| I1 | -98.444 | +0.13 | +2.08 | +6.89 |
| I2 | -98.525 | +0.21 | +0.19 | +6.03 |
| I3 | -98.450 | +0.13 | +1.85 | +6.05 |
| I4 | -98.361 | +0.05 | +3.50 | +6.78 |
| I5 | -98.375 | +0.06 | +2.89 | +9.09 |
| I6 | -98.286 | -0.03 | +3.06 | +9.03 |
| I7 | -98.201 | -0.11 | +4.62 | +9.19 |
| I8 | -98.185 | -0.13 | +4.69 | +8.68 |
| I9 | -98.206 | -0.11 | +4.48 | +9.03 |
| I10 | -98.351 | +0.04 | +3.11 | +9.03 |
| I11 | -98.208 | -0.11 | +4.62 | +9.22 |
| I12 | -98.245 | -0.07 | +3.11 | +8.78 |
| I13 | -98.564 | +0.25 | +0.56 | +6.93 |
| I14 | -98.451 | +0.14 | +1.73 | +6.17 |
| I15 | -98.328 | +0.01 | +3.28 | +6.14 |
| I16 | -98.442 | +0.13 | +2.08 | +6.67 |
| I17 | -98.329 | +0.01 | +3.00 | +9.06 |
| I18 | -98.255 | -0.06 | +2.97 | +8.94 |
| I19 | -98.188 | -0.13 | +4.76 | +9.09 |
| I20 | -98.170 | -0.15 | +4.51 | +8.72 |
| I21 | -98.258 | -0.06 | +3.11 | +8.80 |
| I22 | -98.202 | -0.11 | +4.48 | +9.02 |
| I23 | -98.338 | +0.02 | +3.16 | +9.23 |
| I24 | -98.208 | -0.11 | +4.54 | +8.82 |

The Madelung potentials are Ewald sums over point charges at the other nuclei. A higher one binds electrons more tightly, but it leaves out the atom's own charge and the shapes of its neighbours, so it need not follow small shifts. Their energy, E = ½ Σ qV, is -1.11 eV per atom with the Bader charges and -6.21 with the nominal ones.

## Thermal expansion and heat capacity of polymorph F2

The phonons here are calculated in the learned interatomic potential that was used for the structure search.

A harmonic crystal doesn't expand. A real one does because its frequencies change with strain, so that straining it can lower the phonons' free energy at the cost of some elastic energy. Two routes are taken. The first expands to first order about the static structure, which gives every direction. The second finds the least of the free energy over several volumes, which also gives the bulk modulus against temperature, but it keeps the static shape of the cell at each volume. Neither includes the change of frequency that the phonons' own amplitudes bring.

Polymorph F2 is an ensemble of orderings. The values are for ordering F2-6 (P1, 40 atoms) and ordering F2-1 (Cm, 20 atoms), which stand for 87% and 13% of its weight at 300 K, each for itself and for any uncalculated orderings that are assigned to it. Its values are their averages with those weights, scaled to add up to one, at every temperature, and a spread is their weighted standard deviation. Each is a periodic ordering, so disorder within a crystal isn't included.

### Ordering F2-6

The ordering (P1, 40 atoms) was taken from DFT and relaxed again in the learned potential, since phonons need a structure at rest in the forces that are used. Its volume went from 37.250 to 36.219 Å³ per atom, a change of −2.8%, and the furthest that an atom moved within the cell was 0.131 Å. The conventional cell is then a = 11.728, b = 11.804 and c = 12.217 Å, with α = 105.4°, β = 104.2° and γ = 107.9°.

The force constants come from moving each of the 40 atoms of the primitive cell by ±0.02 Å along three axes, in a supercell of 160 atoms whose shortest repeat is 18.9 Å. On a mesh of 8×8×8 wave vectors, which avoids Γ, the frequencies reach 9.62 THz and average 3.00 THz. As interpolated, the lowest is imaginary, at 0.08i THz, and the 0.07% of the modes that are imaginary or under 0.1 THz are left out of every sum.

The softest interpolated modes were calculated again in supercells that hold their wave vectors, which are given in the conventional cell's reciprocal axes.

| q | Atoms in the supercell | Lowest mode as interpolated (THz) | Calculated directly (THz) |
| --- | --- | --- | --- |
| (1/2, 1/2, 0) | 80 | 0.11i | 0.32 |

The mesh's modes are spread as follows, per atom of the crystal. Each mode is divided among the elements by their shares of its kinetic energy.

| Frequency (THz) | All | Li | Ag | In | I | Au |
| --- | --- | --- | --- | --- | --- | --- |
| 0.00 to 0.32 | 0.0231 | 0.0001 | 0.0037 | 0.0024 | 0.0140 | 0.0029 |
| 0.32 to 0.64 | 0.1627 | 0.0007 | 0.0251 | 0.0114 | 0.0939 | 0.0315 |
| 0.64 to 0.96 | 0.4247 | 0.0016 | 0.0506 | 0.0264 | 0.2568 | 0.0892 |
| 0.96 to 1.28 | 0.4328 | 0.0020 | 0.0434 | 0.0280 | 0.2866 | 0.0729 |
| 1.28 to 1.60 | 0.2945 | 0.0033 | 0.0286 | 0.0158 | 0.2061 | 0.0407 |
| 1.60 to 1.92 | 0.2367 | 0.0019 | 0.0113 | 0.0388 | 0.1781 | 0.0065 |
| 1.92 to 2.24 | 0.0673 | 0.0005 | 0.0049 | 0.0022 | 0.0590 | 0.0007 |
| 2.24 to 2.57 | 0.0827 | 0.0002 | 0.0038 | 0.0010 | 0.0770 | 0.0007 |
| 2.57 to 2.89 | 0.1250 | 0.0003 | 0.0340 | 0.0005 | 0.0897 | 0.0006 |
| 2.89 to 3.21 | 0.1250 | 0.0002 | 0.0342 | 0.0012 | 0.0887 | 0.0006 |
| 3.21 to 3.53 | 0.0250 | 0.0000 | 0.0097 | 0.0001 | 0.0151 | 0.0001 |
| 3.53 to 3.85 | 0.1000 | 0.0001 | 0.0453 | 0.0004 | 0.0540 | 0.0002 |
| 3.85 to 4.17 | 0.0997 | 0.0001 | 0.0032 | 0.0001 | 0.0963 | 0.0000 |
| 4.17 to 4.49 | 0.0003 | 0.0000 | 0.0000 | 0.0000 | 0.0003 | 0.0000 |
| 4.49 to 4.81 | 0.1000 | 0.0002 | 0.0012 | 0.0001 | 0.0982 | 0.0003 |
| 5.13 to 5.45 | 0.0764 | 0.0003 | 0.0001 | 0.0411 | 0.0348 | 0.0000 |
| 5.45 to 5.77 | 0.1236 | 0.0008 | 0.0001 | 0.0686 | 0.0539 | 0.0002 |
| 5.77 to 6.09 | 0.1000 | 0.0005 | 0.0001 | 0.0593 | 0.0397 | 0.0004 |
| 6.09 to 6.41 | 0.1000 | 0.0010 | 0.0003 | 0.0007 | 0.0462 | 0.0519 |
| 6.73 to 7.05 | 0.0250 | 0.0240 | 0.0000 | 0.0002 | 0.0009 | 0.0000 |
| 7.37 to 7.70 | 0.0250 | 0.0234 | 0.0000 | 0.0001 | 0.0013 | 0.0002 |
| 7.70 to 8.02 | 0.0483 | 0.0456 | 0.0001 | 0.0003 | 0.0022 | 0.0001 |
| 8.02 to 8.34 | 0.0263 | 0.0251 | 0.0000 | 0.0002 | 0.0009 | 0.0000 |
| 8.34 to 8.66 | 0.0478 | 0.0458 | 0.0000 | 0.0003 | 0.0016 | 0.0000 |
| 8.66 to 8.98 | 0.0026 | 0.0025 | 0.0000 | 0.0000 | 0.0001 | 0.0000 |
| 8.98 to 9.30 | 0.0715 | 0.0687 | 0.0000 | 0.0003 | 0.0024 | 0.0000 |
| 9.30 to 9.62 | 0.0535 | 0.0511 | 0.0000 | 0.0003 | 0.0020 | 0.0000 |

#### Heat capacity and entropy

With x = hν/kT, a mode adds k·x²eˣ/(eˣ − 1)² to the heat capacity, k[x/(eˣ − 1) − ln(1 − e⁻ˣ)] to the entropy, and hν/2 + kT ln(1 − e⁻ˣ) to the free energy. These are averaged over the mesh, and given per atom. The mean square frequency is 15.26 THz², which corresponds to a Debye temperature of (h/k)·√(5⟨ν²⟩/3) = 242 K.

| T (K) | Free energy (meV) | Energy (meV) | Entropy (k) | Cv (k) | Cv (J/(g K)) |
| --- | --- | --- | --- | --- | --- |
| 0 | 18.61 | 18.61 | 0.0000 | 0.0000 | 0.0000 |
| 30 | 17.60 | 20.26 | 1.0304 | 1.3344 | 0.0934 |
| 40 | 16.52 | 21.53 | 1.4537 | 1.6074 | 0.1125 |
| 50 | 15.10 | 23.01 | 1.8358 | 1.8174 | 0.1272 |
| 75 | 10.24 | 27.36 | 2.6490 | 2.1899 | 0.1533 |
| 100 | 3.79 | 32.35 | 3.3139 | 2.4269 | 0.1699 |
| 125 | −3.96 | 37.76 | 3.8732 | 2.5812 | 0.1807 |
| 150 | −12.84 | 43.44 | 4.3536 | 2.6842 | 0.1879 |
| 200 | −33.37 | 55.29 | 5.1443 | 2.8050 | 0.1963 |
| 250 | −56.94 | 67.53 | 5.7778 | 2.8689 | 0.2008 |
| 300 | −83.01 | 79.98 | 6.3044 | 2.9060 | 0.2034 |
| 350 | −111.16 | 92.55 | 6.7542 | 2.9294 | 0.2050 |
| 400 | −141.13 | 105.21 | 7.1465 | 2.9449 | 0.2061 |
| 450 | −172.68 | 117.92 | 7.4940 | 2.9557 | 0.2069 |
| 500 | −205.65 | 130.67 | 7.8058 | 2.9636 | 0.2074 |
| 600 | −275.32 | 156.26 | 8.3472 | 2.9739 | 0.2081 |
| 700 | −349.28 | 181.92 | 8.8061 | 2.9802 | 0.2086 |
| 800 | −426.92 | 207.62 | 9.2044 | 2.9843 | 0.2089 |
| 900 | −507.78 | 233.35 | 9.5560 | 2.9872 | 0.2091 |
| 1000 | −591.51 | 259.10 | 9.8709 | 2.9892 | 0.2092 |

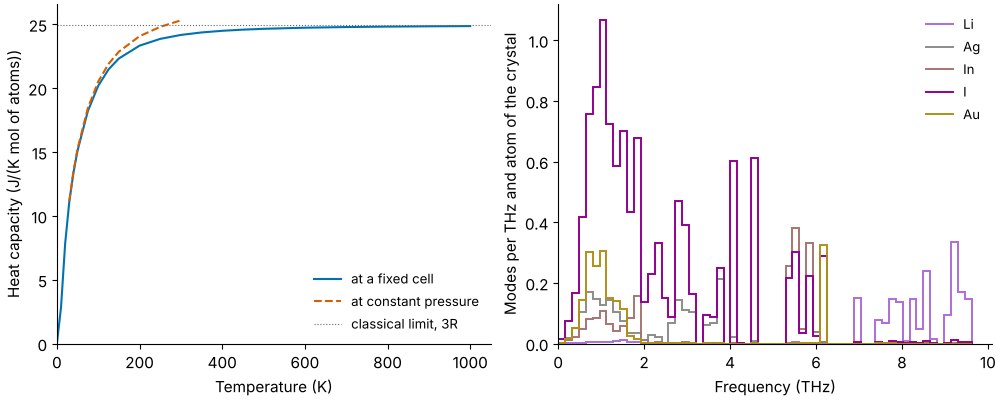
The lattice's heat capacity in ordering F2-6 (left), and the density of the phonons from which it comes, divided among the elements by their shares of each mode's kinetic energy (right). The curve at constant pressure ends before the strain from warming passes 1.7% in the mean or 3% in one direction.

#### Stiffness

The cell was strained by ±0.6% in each of the six Voigt directions, with shears as engineering strains, and its atoms were relaxed each time. x, y and z are the Cartesian axes in which the conventional cell's unit vectors are a = (1.000, 0.000, 0.000), b = (−0.308, 0.951, 0.000), c = (−0.246, −0.359, 0.900). Stresses are in GPa, and positive in tension.

| Strain | xx | yy | zz | yz | xz | xy | Energy (meV/atom) | Largest shift (Å) |
| --- | --- | --- | --- | --- | --- | --- | --- | --- |
| +xx | 0.113 | 0.053 | 0.056 | −0.009 | −0.004 | 0.002 | 0.080 | 0.030 |
| −xx | −0.123 | −0.056 | −0.061 | 0.009 | 0.006 | −0.003 | 0.082 | 0.027 |
| +yy | 0.052 | 0.120 | 0.048 | −0.012 | −0.010 | 0.003 | 0.085 | 0.022 |
| −yy | −0.057 | −0.129 | −0.051 | 0.012 | 0.012 | −0.004 | 0.089 | 0.026 |
| +zz | 0.057 | 0.048 | 0.128 | 0.014 | 0.013 | −0.012 | 0.090 | 0.017 |
| −zz | −0.060 | −0.051 | −0.139 | −0.018 | −0.015 | 0.012 | 0.095 | 0.016 |
| +yz | −0.009 | −0.013 | 0.016 | 0.030 | 0.002 | −0.007 | 0.022 | 0.023 |
| −yz | 0.009 | 0.012 | −0.016 | −0.031 | −0.001 | 0.008 | 0.023 | 0.020 |
| +xz | −0.006 | −0.011 | 0.013 | 0.001 | 0.031 | −0.004 | 0.023 | 0.030 |
| −xz | 0.004 | 0.010 | −0.015 | −0.003 | −0.027 | 0.005 | 0.019 | 0.042 |
| +xy | 0.002 | 0.003 | −0.012 | −0.007 | −0.004 | 0.031 | 0.023 | 0.010 |
| −xy | −0.003 | −0.004 | 0.012 | 0.008 | 0.005 | −0.031 | 0.023 | 0.010 |

Each column of the stiffness is the difference between two such stresses over 0.012. So C₁₁ = (0.113 − (−0.123))/0.012 = 19.7 GPa. Making the matrix symmetric and giving it the relaxed structure's symmetry changes no entry by more than 0.1 GPa.

| C (GPa) | xx | yy | zz | yz | xz | xy |
| --- | --- | --- | --- | --- | --- | --- |
| xx | 19.7 | 9.1 | 9.7 | −1.5 | −0.8 | 0.4 |
| yy | 9.1 | 20.8 | 8.3 | −2.1 | −1.8 | 0.6 |
| zz | 9.7 | 8.3 | 22.3 | 2.7 | 2.3 | −2.0 |
| yz | −1.5 | −2.1 | 2.7 | 5.1 | 0.3 | −1.2 |
| xz | −0.8 | −1.8 | 2.3 | 0.3 | 4.8 | −0.8 |
| xy | 0.4 | 0.6 | −2.0 | −1.2 | −0.8 | 5.1 |

Its least eigenvalue is 2.9 GPa, so it resists every strain. Its inverse is the compliance S, and one over the sum of S's upper left nine entries is the static bulk modulus under even pressure, 12.9 GPa.

#### Grüneisen parameters

The force constants were calculated again in each of the twelve strained cells. A mode with eigenvector e and angular frequency ω then has γᵢ = −⟨e|∂D/∂εᵢ|e⟩/(2ω²) = −∂ln ω/∂εᵢ, where D is the dynamical matrix, and its volume parameter is the mean of γ along x, y and z. The optical modes at Γ are these. Modes within 0.005 THz share their mean. No separate long-range electric term is added to the phonons, so the splitting of longitudinal from transverse optical modes is missing at Γ and rough near it.

| Mode | THz | Mostly | γ xx | γ yy | γ zz | γ volume |
| --- | --- | --- | --- | --- | --- | --- |
| 4 | 0.48 | I 46% | −15.91 | 5.94 | 8.21 | −0.59 |
| 5 | 0.58 | I 53% | 8.35 | −4.63 | 5.12 | 2.95 |
| 6 | 0.64 | I 66% | −1.23 | 2.21 | 2.18 | 1.05 |
| 7 | 0.64 | I 66% | −1.23 | 2.21 | 2.18 | 1.05 |
| 8 | 0.69 | I 54% | 1.79 | 0.98 | 1.53 | 1.43 |
| 9 | 0.70 | I 57% | 1.79 | 0.98 | 1.53 | 1.43 |
| 10 | 0.73 | I 57% | 2.59 | 2.10 | 1.11 | 1.93 |
| 11 | 0.75 | I 50% | −1.24 | 2.39 | 1.51 | 0.89 |
| 12 | 0.75 | I 48% | −1.24 | 2.39 | 1.51 | 0.89 |
| 13 | 0.76 | I 56% | 1.84 | 1.20 | 1.56 | 1.53 |
| 14 | 0.77 | I 48% | 2.58 | 0.63 | 1.18 | 1.46 |
| 15 | 0.79 | I 66% | 1.94 | 1.24 | 1.02 | 1.40 |
| 16 | 0.81 | I 54% | 2.43 | 1.51 | 1.96 | 1.97 |
| 17 | 0.82 | I 66% | 2.43 | 1.51 | 1.96 | 1.97 |
| 18 | 0.82 | I 81% | 1.58 | 0.79 | 1.73 | 1.37 |
| 19 | 0.85 | I 70% | 1.83 | 2.09 | 1.53 | 1.82 |
| 20 | 0.86 | I 72% | 1.83 | 2.09 | 1.53 | 1.82 |
| 21 | 0.87 | I 64% | 2.06 | 2.77 | 1.20 | 2.01 |
| 22 | 0.90 | I 51% | −4.46 | 3.45 | 2.49 | 0.49 |
| 23 | 0.92 | I 62% | 3.18 | 1.96 | 1.80 | 2.31 |
| 24 | 0.94 | I 60% | 1.75 | 1.78 | 1.92 | 1.82 |
| 25 | 0.97 | I 67% | 1.78 | 0.40 | 3.76 | 1.98 |
| 26 | 0.99 | I 48% | 0.96 | 1.79 | 1.51 | 1.42 |
| 27 | 1.01 | I 72% | 1.24 | 1.09 | 2.40 | 1.58 |
| 28 | 1.02 | I 61% | 1.83 | 1.58 | 1.91 | 1.77 |
| 29 | 1.03 | I 70% | 1.36 | 1.15 | 2.17 | 1.56 |
| 30 | 1.05 | I 53% | 1.55 | 1.13 | 1.43 | 1.37 |
| 31 | 1.06 | Au 48% | 0.49 | 1.22 | 0.90 | 0.87 |
| 32 | 1.07 | I 73% | 1.57 | 1.81 | 1.20 | 1.52 |
| 33 | 1.07 | I 68% | 1.57 | 1.81 | 1.20 | 1.52 |
| 34 | 1.09 | I 71% | 1.46 | 1.23 | 1.10 | 1.26 |
| 35 | 1.10 | I 68% | 1.45 | 1.10 | 3.28 | 1.94 |
| 36 | 1.14 | I 81% | 1.79 | 2.06 | 1.89 | 1.92 |
| 37 | 1.16 | I 60% | 0.59 | 2.17 | 1.00 | 1.25 |
| 38 | 1.17 | I 73% | 1.55 | 0.83 | 0.85 | 1.08 |
| 39 | 1.18 | I 71% | 1.79 | 0.45 | 1.15 | 1.13 |
| 40 | 1.19 | I 63% | 0.06 | 0.05 | 0.96 | 0.36 |
| 41 | 1.23 | I 66% | 0.97 | 1.52 | 0.71 | 1.07 |
| 42 | 1.25 | I 79% | 1.61 | 2.14 | 1.31 | 1.69 |
| 43 | 1.30 | I 79% | 2.25 | 1.76 | 1.33 | 1.78 |
| 44 | 1.33 | I 41% | −2.23 | 0.48 | 0.51 | −0.41 |
| 45 | 1.37 | I 55% | −0.03 | 1.95 | 0.99 | 0.97 |
| 46 | 1.38 | I 72% | 1.21 | 0.76 | 0.95 | 0.97 |
| 47 | 1.44 | I 69% | 0.48 | 0.53 | 0.94 | 0.65 |
| 48 | 1.48 | I 72% | 0.63 | 0.62 | 0.93 | 0.73 |
| 49 | 1.49 | I 83% | 0.72 | 0.37 | 0.89 | 0.66 |
| 50 | 1.51 | I 65% | 1.20 | 0.10 | 1.33 | 0.87 |
| 51 | 1.53 | I 68% | 1.25 | 0.90 | 0.97 | 1.04 |
| 52 | 1.56 | I 89% | 1.81 | 0.89 | 1.32 | 1.34 |
| 53 | 1.59 | I 75% | 1.29 | 0.92 | 1.06 | 1.09 |
| 54 | 1.60 | I 72% | 1.13 | 1.24 | 0.60 | 0.99 |
| 55 | 1.64 | I 73% | 0.20 | 0.09 | −0.01 | 0.09 |
| 56 | 1.71 | I 75% | 0.36 | 0.70 | 0.16 | 0.41 |
| 57 | 1.74 | I 76% | 0.27 | 0.41 | 0.58 | 0.42 |
| 58 | 1.75 | I 69% | 0.46 | 0.78 | 0.87 | 0.70 |
| 59 | 1.77 | I 71% | 0.49 | 0.48 | 0.77 | 0.58 |
| 60 | 1.82 | I 77% | 0.50 | 0.66 | 0.74 | 0.64 |
| 61 | 1.85 | I 78% | 0.95 | 0.61 | 0.79 | 0.78 |
| 62 | 1.86 | I 75% | 0.51 | 0.52 | 0.50 | 0.51 |
| 63 | 1.88 | I 78% | 1.03 | 0.90 | 0.65 | 0.86 |
| 64 | 1.98 | I 90% | 0.59 | 0.63 | 0.54 | 0.59 |
| 65 | 2.15 | I 90% | 0.50 | 0.59 | 1.26 | 0.78 |
| 66 | 2.22 | I 95% | 0.65 | 0.62 | 1.13 | 0.80 |
| 67 | 2.27 | I 85% | 0.54 | 0.51 | 1.26 | 0.77 |
| 68 | 2.34 | I 94% | 0.94 | 0.95 | 0.97 | 0.96 |
| 69 | 2.48 | I 97% | 1.09 | 1.27 | 0.66 | 1.01 |
| 70 | 2.59 | I 55% | 0.29 | 0.99 | 0.79 | 0.69 |
| 71 | 2.76 | I 63% | 1.32 | 1.23 | 0.80 | 1.12 |
| 72 | 2.81 | I 63% | 0.43 | 1.96 | 0.61 | 1.00 |
| 73 | 2.85 | I 81% | 1.27 | 1.37 | 1.02 | 1.22 |
| 74 | 2.86 | I 95% | 0.95 | 1.12 | 1.22 | 1.10 |
| 75 | 2.91 | I 64% | 1.49 | 1.23 | 0.93 | 1.22 |
| 76 | 2.93 | I 80% | 1.13 | 1.24 | 0.89 | 1.09 |
| 77 | 3.01 | I 89% | 0.99 | 1.27 | 0.98 | 1.08 |
| 78 | 3.04 | I 61% | −0.10 | 2.31 | 1.37 | 1.19 |
| 79 | 3.12 | I 62% | 1.68 | 0.48 | 1.07 | 1.08 |
| 80 | 3.46 | I 60% | 1.07 | 0.83 | 1.22 | 1.04 |
| 81 | 3.55 | I 55% | 0.45 | 0.94 | 1.00 | 0.80 |
| 82 | 3.74 | I 53% | 0.85 | 0.95 | 0.88 | 0.89 |
| 83 | 3.74 | I 55% | 0.85 | 0.95 | 0.88 | 0.89 |
| 84 | 3.78 | I 52% | 1.41 | 0.45 | 1.00 | 0.96 |
| 85 | 4.11 | I 99% | 0.39 | 0.39 | 0.37 | 0.39 |
| 86 | 4.13 | I 98% | 0.46 | 0.42 | 0.38 | 0.42 |
| 87 | 4.15 | I 95% | 0.47 | 0.48 | 0.45 | 0.47 |
| 88 | 4.16 | I 95% | 0.52 | 0.49 | 0.46 | 0.49 |
| 89 | 4.61 | I 98% | 0.32 | 0.63 | 0.16 | 0.37 |
| 90 | 4.62 | I 97% | 0.33 | 0.62 | 0.28 | 0.41 |
| 91 | 4.63 | I 99% | 0.18 | 0.18 | 0.98 | 0.45 |
| 92 | 4.64 | I 99% | 0.13 | 0.10 | 1.04 | 0.43 |
| 93 | 5.32 | In 53% | 0.45 | 0.44 | 0.05 | 0.31 |
| 94 | 5.34 | In 53% | 0.43 | 0.42 | 0.09 | 0.32 |
| 95 | 5.45 | In 55% | 0.17 | 0.46 | 0.25 | 0.29 |
| 96 | 5.47 | In 55% | 0.31 | 0.38 | 0.16 | 0.29 |
| 97 | 5.50 | In 55% | 0.36 | 0.22 | 0.31 | 0.30 |
| 98 | 5.52 | In 55% | 0.31 | 0.27 | 0.23 | 0.27 |
| 99 | 5.53 | In 56% | 0.20 | 0.24 | 0.32 | 0.25 |
| 100 | 5.58 | In 56% | 0.13 | 0.27 | 0.43 | 0.28 |
| 101 | 5.79 | In 59% | 0.51 | 0.36 | 0.50 | 0.46 |
| 102 | 5.86 | In 60% | 0.48 | 0.37 | 0.45 | 0.43 |
| 103 | 5.86 | In 59% | 0.48 | 0.37 | 0.45 | 0.43 |
| 104 | 5.93 | In 60% | 0.51 | 0.40 | 0.51 | 0.47 |
| 105 | 6.13 | Au 51% | 0.27 | 0.44 | 0.12 | 0.28 |
| 106 | 6.14 | Au 52% | 0.12 | 0.59 | 0.14 | 0.28 |
| 107 | 6.16 | Au 52% | 0.13 | 0.10 | 0.85 | 0.36 |
| 108 | 6.19 | Au 53% | 0.11 | 0.08 | 0.88 | 0.36 |
| 109 | 6.95 | Li 96% | 1.26 | 1.11 | 0.30 | 0.89 |
| 110 | 7.46 | Li 93% | 1.27 | 0.99 | 0.47 | 0.91 |
| 111 | 7.70 | Li 95% | 1.02 | 0.62 | 0.80 | 0.81 |
| 112 | 7.98 | Li 95% | 1.00 | 0.82 | 0.30 | 0.71 |
| 113 | 8.28 | Li 96% | 0.82 | 0.80 | 1.24 | 0.96 |
| 114 | 8.50 | Li 96% | 0.83 | 0.75 | 1.22 | 0.93 |
| 115 | 8.55 | Li 96% | 0.86 | 0.83 | 1.23 | 0.97 |
| 116 | 9.11 | Li 96% | 1.45 | 1.17 | 1.24 | 1.29 |
| 117 | 9.25 | Li 97% | 1.05 | 0.80 | 1.28 | 1.04 |
| 118 | 9.27 | Li 96% | 1.20 | 0.99 | 1.23 | 1.14 |
| 119 | 9.32 | Li 95% | 1.36 | 0.96 | 1.22 | 1.18 |
| 120 | 9.54 | Li 96% | 1.23 | 1.07 | 1.29 | 1.20 |

Over the whole mesh, with the branches numbered by frequency at each wave vector:

| Branch | Range (THz) | Mean γ | Its standard deviation | Heat capacity at 300 K (k) | Mostly |
| --- | --- | --- | --- | --- | --- |
| 1 | 0.08i to 0.42 | 2.22 | 1.61 | 0.926 | I 59% |
| 2 | 0.05 to 0.49 | 1.94 | 1.06 | 0.992 | I 59% |
| 3 | 0.16 to 0.54 | 1.34 | 1.59 | 1.000 | I 56% |
| 4 | 0.45 to 0.57 | 0.91 | 1.39 | 0.999 | I 57% |
| 5 | 0.49 to 0.62 | 1.48 | 1.00 | 0.999 | I 58% |
| 6 | 0.53 to 0.66 | 1.53 | 0.86 | 0.999 | I 59% |
| 7 | 0.56 to 0.68 | 1.82 | 0.57 | 0.999 | I 59% |
| 8 | 0.60 to 0.70 | 1.77 | 0.59 | 0.999 | I 59% |
| 9 | 0.62 to 0.71 | 1.77 | 0.54 | 0.999 | I 59% |
| 10 | 0.64 to 0.73 | 1.67 | 0.58 | 0.999 | I 59% |
| 11 | 0.65 to 0.74 | 1.66 | 0.60 | 0.999 | I 58% |
| 12 | 0.69 to 0.76 | 1.57 | 0.54 | 0.999 | I 56% |
| 13 | 0.71 to 0.77 | 1.38 | 0.52 | 0.999 | I 56% |
| 14 | 0.72 to 0.78 | 1.43 | 0.48 | 0.999 | I 57% |
| 15 | 0.75 to 0.81 | 1.52 | 0.42 | 0.999 | I 57% |
| 16 | 0.76 to 0.83 | 1.47 | 0.42 | 0.999 | I 58% |
| 17 | 0.79 to 0.85 | 1.50 | 0.38 | 0.999 | I 59% |
| 18 | 0.80 to 0.86 | 1.48 | 0.45 | 0.999 | I 62% |
| 19 | 0.82 to 0.87 | 1.42 | 0.40 | 0.998 | I 63% |
| 20 | 0.85 to 0.90 | 1.61 | 0.38 | 0.998 | I 64% |
| 21 | 0.86 to 0.91 | 1.57 | 0.31 | 0.998 | I 64% |
| 22 | 0.88 to 0.93 | 1.56 | 0.31 | 0.998 | I 65% |
| 23 | 0.90 to 0.95 | 1.53 | 0.33 | 0.998 | I 65% |
| 24 | 0.91 to 0.97 | 1.56 | 0.30 | 0.998 | I 66% |
| 25 | 0.94 to 0.98 | 1.53 | 0.30 | 0.998 | I 65% |
| 26 | 0.96 to 1.00 | 1.60 | 0.26 | 0.998 | I 65% |
| 27 | 0.97 to 1.01 | 1.57 | 0.30 | 0.998 | I 64% |
| 28 | 0.98 to 1.03 | 1.61 | 0.27 | 0.998 | I 65% |
| 29 | 1.00 to 1.05 | 1.62 | 0.24 | 0.998 | I 65% |
| 30 | 1.02 to 1.06 | 1.55 | 0.30 | 0.998 | I 64% |
| 31 | 1.03 to 1.08 | 1.52 | 0.26 | 0.998 | I 63% |
| 32 | 1.05 to 1.09 | 1.56 | 0.22 | 0.998 | I 66% |
| 33 | 1.07 to 1.10 | 1.61 | 0.18 | 0.997 | I 69% |
| 34 | 1.08 to 1.12 | 1.67 | 0.21 | 0.997 | I 69% |
| 35 | 1.10 to 1.14 | 1.55 | 0.23 | 0.997 | I 70% |
| 36 | 1.11 to 1.16 | 1.48 | 0.28 | 0.997 | I 69% |
| 37 | 1.12 to 1.19 | 1.35 | 0.27 | 0.997 | I 67% |
| 38 | 1.14 to 1.20 | 1.23 | 0.26 | 0.997 | I 67% |
| 39 | 1.16 to 1.22 | 1.11 | 0.28 | 0.997 | I 64% |
| 40 | 1.19 to 1.25 | 0.93 | 0.48 | 0.997 | I 68% |
| 41 | 1.22 to 1.28 | 0.75 | 0.56 | 0.997 | I 65% |
| 42 | 1.25 to 1.31 | 0.79 | 0.49 | 0.997 | I 64% |
| 43 | 1.27 to 1.34 | 0.91 | 0.47 | 0.996 | I 65% |
| 44 | 1.30 to 1.36 | 0.52 | 0.54 | 0.996 | I 59% |
| 45 | 1.33 to 1.39 | 1.15 | 0.29 | 0.996 | I 61% |
| 46 | 1.36 to 1.42 | 1.09 | 0.18 | 0.996 | I 69% |
| 47 | 1.37 to 1.47 | 0.92 | 0.21 | 0.996 | I 75% |
| 48 | 1.40 to 1.49 | 0.95 | 0.21 | 0.996 | I 75% |
| 49 | 1.42 to 1.50 | 0.93 | 0.20 | 0.995 | I 74% |
| 50 | 1.44 to 1.52 | 0.95 | 0.16 | 0.995 | I 74% |
| 51 | 1.47 to 1.55 | 0.86 | 0.15 | 0.995 | I 72% |
| 52 | 1.49 to 1.57 | 0.96 | 0.20 | 0.995 | I 73% |
| 53 | 1.55 to 1.59 | 0.92 | 0.13 | 0.995 | I 72% |
| 54 | 1.58 to 1.64 | 0.88 | 0.13 | 0.995 | I 72% |
| 55 | 1.65 to 1.69 | 0.46 | 0.14 | 0.994 | I 74% |
| 56 | 1.68 to 1.73 | 0.51 | 0.08 | 0.994 | I 75% |
| 57 | 1.72 to 1.78 | 0.46 | 0.09 | 0.994 | I 74% |
| 58 | 1.74 to 1.80 | 0.51 | 0.07 | 0.993 | I 75% |
| 59 | 1.77 to 1.81 | 0.54 | 0.07 | 0.993 | I 74% |
| 60 | 1.79 to 1.84 | 0.56 | 0.05 | 0.993 | I 75% |
| 61 | 1.82 to 1.85 | 0.61 | 0.05 | 0.993 | I 77% |
| 62 | 1.84 to 1.88 | 0.62 | 0.06 | 0.993 | I 77% |
| 63 | 1.86 to 1.90 | 0.66 | 0.06 | 0.992 | I 78% |
| 64 | 1.98 to 2.03 | 0.70 | 0.04 | 0.991 | I 89% |
| 65 | 2.16 to 2.24 | 0.79 | 0.06 | 0.990 | I 87% |
| 66 | 2.21 to 2.27 | 0.78 | 0.08 | 0.989 | I 88% |
| 67 | 2.25 to 2.29 | 0.87 | 0.06 | 0.989 | I 91% |
| 68 | 2.28 to 2.34 | 0.93 | 0.05 | 0.989 | I 94% |
| 69 | 2.46 to 2.48 | 1.01 | 0.01 | 0.987 | I 96% |
| 70 | 2.57 to 2.59 | 0.66 | 0.01 | 0.986 | I 56% |
| 71 | 2.76 to 2.78 | 1.11 | 0.01 | 0.984 | I 64% |
| 72 | 2.79 to 2.81 | 1.00 | 0.02 | 0.983 | I 64% |
| 73 | 2.83 to 2.85 | 1.12 | 0.04 | 0.983 | I 84% |
| 74 | 2.85 to 2.87 | 1.12 | 0.03 | 0.983 | I 90% |
| 75 | 2.91 to 2.95 | 1.19 | 0.06 | 0.982 | I 74% |
| 76 | 2.93 to 2.98 | 1.18 | 0.09 | 0.982 | I 78% |
| 77 | 2.97 to 3.01 | 1.12 | 0.06 | 0.981 | I 82% |
| 78 | 3.04 to 3.06 | 1.21 | 0.01 | 0.980 | I 61% |
| 79 | 3.11 to 3.13 | 1.05 | 0.01 | 0.980 | I 60% |
| 80 | 3.46 to 3.47 | 1.01 | 0.01 | 0.975 | I 61% |
| 81 | 3.55 to 3.56 | 0.80 | 0.01 | 0.973 | I 55% |
| 82 | 3.73 to 3.75 | 0.88 | 0.02 | 0.971 | I 54% |
| 83 | 3.74 to 3.77 | 0.88 | 0.02 | 0.970 | I 54% |
| 84 | 3.77 to 3.79 | 0.95 | 0.01 | 0.970 | I 53% |
| 85 | 4.11 to 4.12 | 0.41 | 0.01 | 0.965 | I 98% |
| 86 | 4.12 to 4.14 | 0.43 | 0.01 | 0.964 | I 98% |
| 87 | 4.14 to 4.16 | 0.47 | 0.01 | 0.964 | I 96% |
| 88 | 4.15 to 4.17 | 0.48 | 0.01 | 0.964 | I 95% |
| 89 | 4.61 to 4.61 | 0.38 | 0.01 | 0.956 | I 98% |
| 90 | 4.61 to 4.62 | 0.40 | 0.01 | 0.956 | I 97% |
| 91 | 4.63 to 4.63 | 0.44 | 0.00 | 0.955 | I 99% |
| 92 | 4.64 to 4.65 | 0.43 | 0.00 | 0.955 | I 99% |
| 93 | 5.32 to 5.38 | 0.30 | 0.01 | 0.941 | In 54% |
| 94 | 5.33 to 5.41 | 0.31 | 0.01 | 0.941 | In 54% |
| 95 | 5.40 to 5.47 | 0.29 | 0.01 | 0.939 | In 54% |
| 96 | 5.43 to 5.49 | 0.29 | 0.00 | 0.939 | In 55% |
| 97 | 5.48 to 5.51 | 0.28 | 0.01 | 0.938 | In 55% |
| 98 | 5.50 to 5.56 | 0.27 | 0.01 | 0.937 | In 55% |
| 99 | 5.53 to 5.59 | 0.27 | 0.01 | 0.937 | In 56% |
| 100 | 5.55 to 5.73 | 0.27 | 0.01 | 0.935 | In 56% |
| 101 | 5.80 to 5.85 | 0.44 | 0.01 | 0.931 | In 59% |
| 102 | 5.83 to 5.87 | 0.44 | 0.01 | 0.930 | In 59% |
| 103 | 5.86 to 5.92 | 0.44 | 0.01 | 0.929 | In 60% |
| 104 | 5.89 to 5.96 | 0.46 | 0.01 | 0.928 | In 59% |
| 105 | 6.13 to 6.13 | 0.28 | 0.00 | 0.924 | Au 51% |
| 106 | 6.14 to 6.15 | 0.28 | 0.00 | 0.923 | Au 52% |
| 107 | 6.16 to 6.18 | 0.36 | 0.00 | 0.923 | Au 52% |
| 108 | 6.18 to 6.19 | 0.36 | 0.00 | 0.922 | Au 52% |
| 109 | 6.94 to 6.99 | 0.90 | 0.00 | 0.903 | Li 96% |
| 110 | 7.47 to 7.60 | 0.92 | 0.00 | 0.887 | Li 94% |
| 111 | 7.70 to 7.75 | 0.80 | 0.01 | 0.882 | Li 94% |
| 112 | 7.88 to 8.02 | 0.69 | 0.01 | 0.875 | Li 94% |
| 113 | 8.28 to 8.34 | 0.95 | 0.01 | 0.865 | Li 96% |
| 114 | 8.46 to 8.55 | 0.95 | 0.01 | 0.859 | Li 96% |
| 115 | 8.54 to 8.70 | 0.93 | 0.01 | 0.856 | Li 96% |
| 116 | 9.10 to 9.20 | 1.26 | 0.02 | 0.840 | Li 96% |
| 117 | 9.19 to 9.26 | 1.08 | 0.03 | 0.836 | Li 96% |
| 118 | 9.25 to 9.31 | 1.16 | 0.03 | 0.835 | Li 96% |
| 119 | 9.30 to 9.36 | 1.14 | 0.02 | 0.833 | Li 96% |
| 120 | 9.52 to 9.62 | 1.19 | 0.01 | 0.826 | Li 95% |

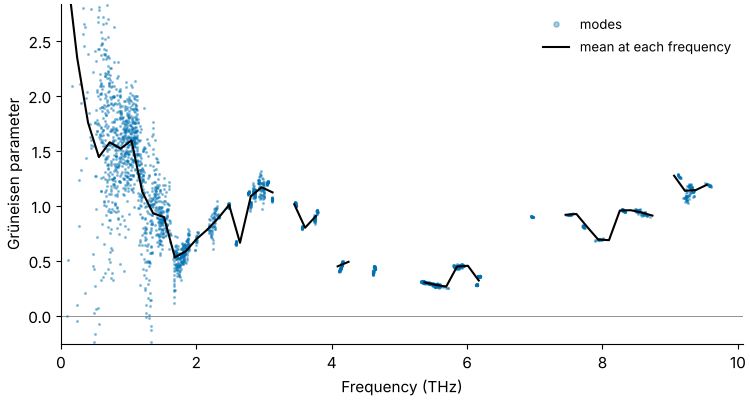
The volume Grüneisen parameters of 2,500 modes of ordering F2-6 picked at random from the mesh, of which 24 lie outside the plot. A positive one softens as the crystal swells. Modes with a negative one hold 1.1% of the heat capacity at 300 K.

#### Expansion to first order

Warming at a fixed cell builds up a thermal pressure, positive in compression, whose slope with temperature is Σ c·γᵢ/V over the modes, where c is a mode's heat capacity. Letting the cell yield turns that into α = S·Σ c·γ/V. At 300 K, Cv = 2.9060 k per atom and V = 36.219 Å³ per atom, so Cv/V = 1.1078 MPa/K.

| Direction | γ, weighted by heat capacity | Thermal pressure's slope (MPa/K) | α (10⁻⁶/K) |
| --- | --- | --- | --- |
| xx | 0.808 | 0.895 | −0.14 |
| yy | 1.008 | 1.116 | 17.08 |
| zz | 1.204 | 1.334 | 66.28 |
| yz | 0.128 | 0.142 | 7.86 |
| xz | −0.456 | −0.505 | −130.88 |
| xy | −0.040 | −0.044 | −1.97 |

The first three add up to a volume coefficient of 83.2×10⁻⁶/K, and the shears are engineering strains. The tensor's principal values are −40.3, 16.9, 106.6×10⁻⁶/K. Zero-point motion alone swells the static cell by 0.50% in volume. The heat capacity at constant pressure adds T·V·α·C·α, which is 0.1374 k per atom at 300 K.

| T (K) | γ = αBV/Cv | α along a (10⁻⁶/K) | along b | along c | α volume | Volume over the static one (%) | Cp (J/(K mol of atoms)) |
| --- | --- | --- | --- | --- | --- | --- | --- |
| 30 | 1.201 | −9.77 | 3.31 | 68.11 | 47.40 | 0.572 | 11.162 |
| 40 | 1.154 | −8.54 | 5.67 | 72.30 | 54.86 | 0.623 | 13.467 |
| 50 | 1.116 | −7.48 | 7.45 | 74.61 | 60.01 | 0.681 | 15.250 |
| 75 | 1.052 | −5.39 | 10.39 | 77.55 | 68.15 | 0.842 | 18.441 |
| 100 | 1.017 | −3.86 | 12.20 | 79.08 | 73.05 | 1.019 | 20.511 |
| 125 | 0.999 | −2.77 | 13.40 | 80.04 | 76.25 | 1.206 | 21.896 |
| 150 | 0.988 | −1.99 | 14.21 | 80.69 | 78.42 | 1.399 | 22.853 |
| 200 | 0.976 | −1.03 | 15.18 | 81.48 | 81.01 | 1.799 | 24.062 |
| 250 | 0.971 | −0.50 | 15.70 | 81.90 | 82.40 | 2.208 | 24.795 |
| 300 | 0.968 | −0.19 | 16.01 | 82.16 | 83.22 | 2.622 | 25.305 |

Under 30 K the mesh is too coarse for the few modes that count. By 350 K the strain from warming has passed 1.7% in the mean or 3% in one direction, and a theory of first order gives no value.

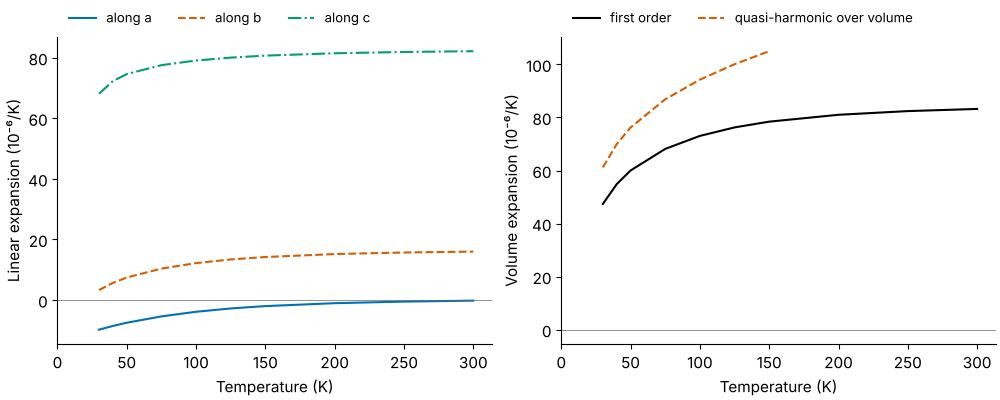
The coefficients of thermal expansion of ordering F2-6, along the conventional cell's axes to first order (left) and of its volume (right). The first-order curves end before the strain from warming passes 1.7% in the mean or 3% in one direction. The quasi-harmonic curve ends where its least free energy leaves the volumes in the fit, or at 1,000 K.

#### The quasi-harmonic approximation over volume

At each of these volumes the cell's shape and the atoms were relaxed in the static potential, and the phonons were calculated again. Energies are in meV per atom, the static one being measured from the static minimum.

| Change (%) | Volume (Å³/atom) | Static energy | Static pressure (GPa) | Lowest mode (THz) | Mean (THz) | Phonons' free energy at 0 K | 300 K | 600 K | 900 K | In the fit |
| --- | --- | --- | --- | --- | --- | --- | --- | --- | --- | --- |
| −3.5 | 34.951 | 1.98 | 0.529 | 0.13i | 3.092 | 19.18 | −80.08 | −269.58 | −499.20 | yes |
| −2.0 | 35.494 | 0.62 | 0.281 | 0.08i | 3.052 | 18.93 | −81.28 | −271.94 | −502.73 | yes |
| −1.0 | 35.856 | 0.15 | 0.135 | 0.07i | 3.025 | 18.77 | −82.18 | −273.72 | −505.39 | yes |
| 0.0 | 36.219 | 0.00 | 0.000 | 0.08i | 3.000 | 18.61 | −83.04 | −275.39 | −507.89 | yes |
| 1.0 | 36.581 | 0.14 | −0.123 | 0.11i | 2.976 | 18.46 | −83.89 | −277.06 | −510.37 | yes |
| 2.0 | 36.943 | 0.55 | −0.234 | 0.13i | 2.953 | 18.32 | −84.72 | −278.67 | −512.77 | yes |
| 3.5 | 37.486 | 1.59 | −0.379 | 0.17i | 2.921 | 18.12 | −85.95 | −281.07 | −516.34 | no |
| 5.0 | 38.029 | 3.09 | −0.501 | 0.19i | 2.892 | 17.94 | −87.06 | −283.21 | −519.48 | no |
| 7.0 | 38.754 | 5.66 | −0.629 | 0.22i | 2.858 | 17.73 | −88.32 | −285.59 | −522.95 | no |
| 9.5 | 39.659 | 9.56 | −0.744 | 0.23i | 2.825 | 17.53 | −89.59 | −287.93 | −526.32 | no |

Modes that are imaginary or under 0.1 THz are left out of the sums, and take their entropy with them. So the fit uses the longest run of volumes round the static one in which a real lowest mode keeps a third of its frequency, the share that is left out changes by under 0.05%, the cell relaxed, and the results lie on smooth curves.

The static energy is fitted by a third-order Birch–Murnaghan curve, which gives the calculated pressures within 0.01 GPa, and the phonons' free energy by a parabola, which misses it at 300 K by at most 0.043 meV per atom. Their sum F is least at the equilibrium volume. There B = V·∂²F/∂V², α = (∂s/∂V)/B with s the entropy, and Cp = Cv + T·V·B·α².

| T (K) | Volume (Å³/atom) | B (GPa) | α volume (10⁻⁶/K) | The same to first order | Cp (J/(K mol of atoms)) |
| --- | --- | --- | --- | --- | --- |
| 0 | 36.4101 | 12.5 | 0.0 | 0.0 | 0.000 |
| 50 | 36.4962 | 12.1 | 76.2 | 60.0 | 15.237 |
| 75 | 36.5709 | 11.9 | 86.9 | 68.1 | 18.405 |
| 100 | 36.6541 | 11.6 | 94.3 | 73.0 | 20.456 |
| 125 | 36.7432 | 11.3 | 100.1 | 76.3 | 21.824 |
| 150 | 36.8374 | 11.0 | 105.0 | 78.4 | 22.767 |

By 200 K the least free energy has left the volumes in the fit, and no value is given.

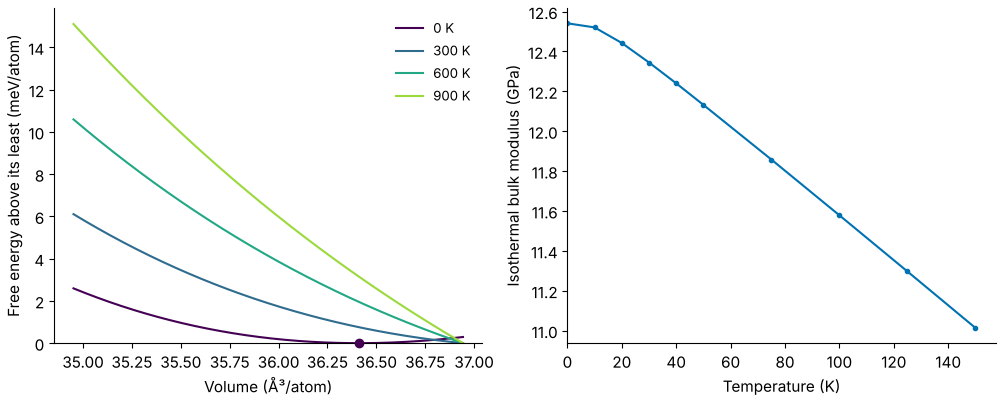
The fitted quasi-harmonic free energy of ordering F2-6 against volume, each curve measured from its own lowest value, with a dot on each minimum that lies inside the range (left). The bulk modulus is the curvature at the minimum (right).

#### Error bars

The first-order calculation was repeated with a supercell of 80 atoms, a mesh of 6×6×6 and strains of ±1.0%. Its lowest mode is 0.08 THz. At 300 K the two runs give the following.

| Run | α along a (10⁻⁶/K) | along b | along c | α volume | γ = αBV/Cv | Static B (GPa) | Cp (J/(K mol of atoms)) | Entropy (J/(K mol of atoms)) |
| --- | --- | --- | --- | --- | --- | --- | --- | --- |
| Main | −0.19 | 16.01 | 82.16 | 83.22 | 0.97 | 12.89 | 25.30 | 52.42 |
| Repeated | 34.43 | 32.51 | 32.58 | 91.41 | 1.06 | 12.85 | 25.05 | 52.38 |

The route over volume ends at 150 K, so the two theories' difference there is carried to 300 K in proportion to the temperature.

The potential was tested against r²SCAN+rVV10 in a cell of 40 atoms of ordering F2-6, at rest and with every atom moved at random by about 0.06 Å along each axis, one way and then the opposite way. The part of the forces that changes sign is harmonic, and the part that keeps its sign is anharmonic.

| Part | DFT's rms force (eV/Å) | The potential's over DFT's, by least squares | Rms miss |
| --- | --- | --- | --- |
| Harmonic | 0.4696 | 1.00 | 3% |
| Anharmonic | 0.1078 | 1.03 | 5% |

Scaling each set of constants to match DFT gives a further row. The expansion goes as the cubic constants over the square of the harmonic ones, γ as their plain ratio, B as the harmonic ones, and the entropy as −1.5R times their logarithm.

| Value | Source | Arithmetic | Change |
| --- | --- | --- | --- |
| Volume expansion, first order (10⁻⁶/K) | supercell, mesh and strain | 91.41 − 83.22 | 8.19 |
| Volume expansion, first order (10⁻⁶/K) | the two theories | (104.98 − 78.42) × 300/150 | 53.12 |
| Volume expansion, first order (10⁻⁶/K) | the potential against DFT | 83.22 × (1.00²/1.03 − 1) | −2.42 |
| Grüneisen parameter, αBV/Cv | supercell, mesh and strain | 1.06 − 0.97 | 0.09 |
| Grüneisen parameter, αBV/Cv | the two theories | 53.12 × 0.0116, which is BV/Cv in 10⁶ K | 0.62 |
| Grüneisen parameter, αBV/Cv | the potential against DFT | 0.97 × (1.00/1.03 − 1) | −0.03 |
| Cp (J/(K mol of atoms)) | supercell, mesh and strain | 25.05 − 25.30 | −0.25 |
| Cp (J/(K mol of atoms)) | the expansion's bar | 2 × 53.80/163.89 × 1.14, which is Cp − Cv; 163.89 is the sum of the principal expansions without their signs | 0.75 |
| Vibrational entropy (J/(K mol of atoms)) | supercell, mesh and strain | 52.38 − 52.42 | −0.04 |
| Vibrational entropy (J/(K mol of atoms)) | the potential against DFT | 1.5R × ln 1.00 | 0.00 |
| Static bulk modulus (GPa) | supercell, mesh and strain | 12.85 − 12.89 | −0.04 |
| Static bulk modulus (GPa) | the potential against DFT | 12.89 × (1/1.00 − 1) | 0.00 |

A value's bar is the root of the sum of the squares of its changes, and at least one in the last place that is printed.

### Ordering F2-1

The ordering (Cm, 20 atoms) was taken from DFT and relaxed again in the learned potential, since phonons need a structure at rest in the forces that are used. Its volume went from 37.187 to 36.206 Å³ per atom, a change of −2.6%, and the furthest that an atom moved within the cell was 0.081 Å. The conventional cell is then a = 13.838, b = 18.960 and c = 6.110 Å, with α = 90.0°, β = 115.4° and γ = 90.0°.

The force constants come from moving each of the 20 atoms of the primitive cell by ±0.02 Å along three axes, in a supercell of 160 atoms whose shortest repeat is 19.0 Å. On a mesh of 14×8×8 wave vectors, which avoids Γ, the frequencies reach 9.57 THz and average 3.00 THz. The lowest is 0.08 THz, so none is imaginary.

The mesh's modes are spread as follows, per atom of the crystal. Each mode is divided among the elements by their shares of its kinetic energy.

| Frequency (THz) | All | Li | Ag | In | I | Au |
| --- | --- | --- | --- | --- | --- | --- |
| 0.00 to 0.32 | 0.0146 | 0.0001 | 0.0016 | 0.0015 | 0.0093 | 0.0022 |
| 0.32 to 0.64 | 0.1397 | 0.0008 | 0.0161 | 0.0113 | 0.0853 | 0.0262 |
| 0.64 to 0.96 | 0.4451 | 0.0017 | 0.0571 | 0.0285 | 0.2680 | 0.0897 |
| 0.96 to 1.28 | 0.4182 | 0.0019 | 0.0366 | 0.0261 | 0.2832 | 0.0705 |
| 1.28 to 1.59 | 0.3094 | 0.0034 | 0.0331 | 0.0164 | 0.2087 | 0.0477 |
| 1.59 to 1.91 | 0.2282 | 0.0016 | 0.0133 | 0.0378 | 0.1690 | 0.0065 |
| 1.91 to 2.23 | 0.0877 | 0.0007 | 0.0087 | 0.0035 | 0.0735 | 0.0012 |
| 2.23 to 2.55 | 0.1049 | 0.0002 | 0.0067 | 0.0008 | 0.0961 | 0.0011 |
| 2.55 to 2.87 | 0.0643 | 0.0000 | 0.0237 | 0.0003 | 0.0400 | 0.0002 |
| 2.87 to 3.19 | 0.1378 | 0.0001 | 0.0344 | 0.0014 | 0.1011 | 0.0009 |
| 3.19 to 3.51 | 0.0500 | 0.0000 | 0.0186 | 0.0001 | 0.0311 | 0.0002 |
| 3.51 to 3.83 | 0.1000 | 0.0000 | 0.0453 | 0.0004 | 0.0540 | 0.0003 |
| 3.83 to 4.15 | 0.0890 | 0.0001 | 0.0019 | 0.0000 | 0.0869 | 0.0000 |
| 4.15 to 4.47 | 0.0110 | 0.0000 | 0.0005 | 0.0000 | 0.0105 | 0.0000 |
| 4.47 to 4.78 | 0.1000 | 0.0001 | 0.0016 | 0.0001 | 0.0977 | 0.0004 |
| 5.10 to 5.42 | 0.0545 | 0.0003 | 0.0000 | 0.0292 | 0.0249 | 0.0000 |
| 5.42 to 5.74 | 0.1455 | 0.0008 | 0.0002 | 0.0805 | 0.0638 | 0.0002 |
| 5.74 to 6.06 | 0.1000 | 0.0004 | 0.0001 | 0.0593 | 0.0396 | 0.0005 |
| 6.06 to 6.38 | 0.1000 | 0.0008 | 0.0004 | 0.0008 | 0.0465 | 0.0516 |
| 6.70 to 7.02 | 0.0500 | 0.0480 | 0.0000 | 0.0003 | 0.0017 | 0.0000 |
| 7.34 to 7.65 | 0.0083 | 0.0077 | 0.0000 | 0.0000 | 0.0005 | 0.0001 |
| 7.65 to 7.97 | 0.0203 | 0.0190 | 0.0000 | 0.0001 | 0.0011 | 0.0001 |
| 7.97 to 8.29 | 0.0470 | 0.0448 | 0.0000 | 0.0004 | 0.0018 | 0.0000 |
| 8.29 to 8.61 | 0.0244 | 0.0234 | 0.0000 | 0.0002 | 0.0008 | 0.0000 |
| 8.93 to 9.25 | 0.0781 | 0.0751 | 0.0000 | 0.0004 | 0.0026 | 0.0001 |
| 9.25 to 9.57 | 0.0719 | 0.0690 | 0.0000 | 0.0003 | 0.0025 | 0.0001 |

#### Heat capacity and entropy

With x = hν/kT, a mode adds k·x²eˣ/(eˣ − 1)² to the heat capacity, k[x/(eˣ − 1) − ln(1 − e⁻ˣ)] to the entropy, and hν/2 + kT ln(1 − e⁻ˣ) to the free energy. These are averaged over the mesh, and given per atom. The mean square frequency is 15.27 THz², which corresponds to a Debye temperature of (h/k)·√(5⟨ν²⟩/3) = 242 K.

| T (K) | Free energy (meV) | Energy (meV) | Entropy (k) | Cv (k) | Cv (J/(g K)) |
| --- | --- | --- | --- | --- | --- |
| 0 | 18.64 | 18.64 | 0.0000 | 0.0000 | 0.0000 |
| 30 | 17.66 | 20.27 | 1.0077 | 1.3313 | 0.0932 |
| 40 | 16.61 | 21.54 | 1.4304 | 1.6069 | 0.1125 |
| 50 | 15.21 | 23.02 | 1.8126 | 1.8182 | 0.1272 |
| 75 | 10.39 | 27.37 | 2.6264 | 2.1917 | 0.1534 |
| 100 | 4.00 | 32.36 | 3.2919 | 2.4288 | 0.1700 |
| 125 | −3.71 | 37.77 | 3.8516 | 2.5830 | 0.1808 |
| 150 | −12.54 | 43.46 | 4.3322 | 2.6858 | 0.1880 |
| 200 | −32.98 | 55.32 | 5.1234 | 2.8066 | 0.1964 |
| 250 | −56.47 | 67.56 | 5.7572 | 2.8704 | 0.2009 |
| 300 | −82.44 | 80.02 | 6.2841 | 2.9075 | 0.2035 |
| 350 | −110.51 | 92.60 | 6.7342 | 2.9308 | 0.2051 |
| 400 | −140.39 | 105.26 | 7.1266 | 2.9464 | 0.2062 |
| 450 | −171.86 | 117.98 | 7.4743 | 2.9572 | 0.2070 |
| 500 | −204.75 | 130.74 | 7.7863 | 2.9651 | 0.2075 |
| 600 | −274.25 | 156.34 | 8.3279 | 2.9754 | 0.2082 |
| 700 | −348.04 | 182.01 | 8.7871 | 2.9817 | 0.2087 |
| 800 | −425.51 | 207.72 | 9.1855 | 2.9858 | 0.2090 |
| 900 | −506.21 | 233.46 | 9.5374 | 2.9887 | 0.2092 |
| 1000 | −589.78 | 259.23 | 9.8524 | 2.9907 | 0.2093 |

#### Stiffness

The cell was strained by ±0.6% in each of the six Voigt directions, with shears as engineering strains, and its atoms were relaxed each time. x, y and z are the Cartesian axes in which the conventional cell's unit vectors are a = (−1.000, 0.000, 0.015), b = (0.000, 1.000, 0.000), c = (0.416, 0.000, −0.910). Stresses are in GPa, and positive in tension.

| Strain | xx | yy | zz | yz | xz | xy | Energy (meV/atom) | Largest shift (Å) |
| --- | --- | --- | --- | --- | --- | --- | --- | --- |
| +xx | 0.119 | 0.055 | 0.041 | 0.000 | −0.020 | 0.000 | 0.082 | 0.020 |
| −xx | −0.131 | −0.059 | −0.044 | 0.000 | 0.024 | 0.000 | 0.088 | 0.019 |
| +yy | 0.055 | 0.113 | 0.068 | 0.000 | −0.004 | 0.000 | 0.077 | 0.008 |
| −yy | −0.059 | −0.118 | −0.071 | 0.000 | 0.005 | 0.000 | 0.080 | 0.007 |
| +zz | 0.041 | 0.067 | 0.131 | 0.000 | 0.019 | 0.000 | 0.090 | 0.014 |
| −zz | −0.044 | −0.071 | −0.143 | 0.000 | −0.023 | 0.000 | 0.095 | 0.014 |
| +yz | 0.000 | −0.001 | 0.000 | 0.037 | 0.000 | 0.002 | 0.025 | 0.016 |
| −yz | 0.000 | −0.001 | 0.000 | −0.037 | 0.000 | −0.002 | 0.025 | 0.016 |
| +xz | −0.023 | −0.005 | 0.021 | 0.000 | 0.034 | 0.000 | 0.023 | 0.007 |
| −xz | 0.021 | 0.004 | −0.021 | 0.000 | −0.033 | 0.000 | 0.023 | 0.007 |
| +xy | 0.000 | −0.001 | 0.000 | 0.002 | 0.000 | 0.036 | 0.024 | 0.019 |
| −xy | 0.000 | −0.001 | 0.000 | −0.002 | 0.000 | −0.036 | 0.024 | 0.019 |

Each column of the stiffness is the difference between two such stresses over 0.012. So C₁₁ = (0.119 − (−0.131))/0.012 = 20.8 GPa. Making the matrix symmetric and giving it the relaxed structure's symmetry changes no entry by more than 0.1 GPa.

| C (GPa) | xx | yy | zz | yz | xz | xy |
| --- | --- | --- | --- | --- | --- | --- |
| xx | 20.8 | 9.5 | 7.1 | 0.0 | −3.6 | 0.0 |
| yy | 9.5 | 19.3 | 11.5 | 0.0 | −0.8 | 0.0 |
| zz | 7.1 | 11.5 | 22.8 | 0.0 | 3.5 | 0.0 |
| yz | 0.0 | 0.0 | 0.0 | 6.1 | 0.0 | 0.3 |
| xz | −3.6 | −0.8 | 3.5 | 0.0 | 5.6 | 0.0 |
| xy | 0.0 | 0.0 | 0.0 | 0.3 | 0.0 | 6.0 |

Its least eigenvalue is 3.2 GPa, so it resists every strain. Its inverse is the compliance S, and one over the sum of S's upper left nine entries is the static bulk modulus under even pressure, 13.1 GPa.

#### Grüneisen parameters

The force constants were calculated again in each of the twelve strained cells. A mode with eigenvector e and angular frequency ω then has γᵢ = −⟨e|∂D/∂εᵢ|e⟩/(2ω²) = −∂ln ω/∂εᵢ, where D is the dynamical matrix, and its volume parameter is the mean of γ along x, y and z. The optical modes at Γ are these. Each tensor is given the relaxed structure's symmetry, since a supercell can have less. Modes within 0.005 THz share their mean. No separate long-range electric term is added to the phonons, so the splitting of longitudinal from transverse optical modes is missing at Γ and rough near it.

| Mode | THz | Mostly | γ xx | γ yy | γ zz | γ volume |
| --- | --- | --- | --- | --- | --- | --- |
| 4 | 0.62 | I 76% | 0.37 | 0.54 | 5.19 | 2.03 |
| 5 | 0.64 | I 61% | 1.60 | 0.85 | 3.66 | 2.04 |
| 6 | 0.75 | I 54% | 2.38 | 2.76 | 0.55 | 1.90 |
| 7 | 0.78 | Au 55% | 1.05 | 1.58 | 0.62 | 1.08 |
| 8 | 0.80 | I 63% | 0.84 | 2.26 | 1.04 | 1.38 |
| 9 | 0.82 | I 57% | 5.01 | 1.88 | 2.16 | 3.02 |
| 10 | 0.92 | I 74% | 2.21 | 3.27 | 1.57 | 2.35 |
| 11 | 0.93 | I 51% | 1.70 | 2.31 | 1.39 | 1.80 |
| 12 | 0.94 | I 69% | 1.70 | 2.31 | 1.39 | 1.80 |
| 13 | 0.98 | Au 47% | 1.52 | 1.42 | 3.97 | 2.30 |
| 14 | 1.01 | I 71% | 0.99 | 1.89 | 2.62 | 1.83 |
| 15 | 1.05 | I 65% | 0.81 | 1.77 | 1.21 | 1.26 |
| 16 | 1.09 | I 85% | 1.05 | 2.81 | 1.25 | 1.70 |
| 17 | 1.13 | I 81% | 1.62 | 3.01 | 2.44 | 2.36 |
| 18 | 1.20 | Au 54% | −0.32 | −0.43 | 0.40 | −0.12 |
| 19 | 1.25 | I 86% | 2.04 | 2.87 | 1.50 | 2.14 |
| 20 | 1.26 | I 62% | 3.77 | 4.64 | −0.30 | 2.71 |
| 21 | 1.39 | I 60% | 0.00 | −0.02 | 0.69 | 0.22 |
| 22 | 1.43 | Au 39% | 0.31 | 0.32 | 2.35 | 0.99 |
| 23 | 1.50 | I 75% | 0.57 | 1.05 | 1.21 | 0.94 |
| 24 | 1.51 | I 83% | 0.37 | 1.24 | 1.54 | 1.05 |
| 25 | 1.55 | I 76% | 1.23 | 1.51 | 0.63 | 1.13 |
| 26 | 1.57 | I 96% | 0.90 | 1.30 | 1.59 | 1.27 |
| 27 | 1.64 | I 65% | 1.36 | 0.46 | 0.47 | 0.76 |
| 28 | 1.64 | I 76% | −0.16 | 0.30 | −0.32 | −0.06 |
| 29 | 1.67 | I 69% | 1.27 | 1.72 | 0.53 | 1.18 |
| 30 | 1.76 | I 68% | 0.88 | 0.22 | 0.85 | 0.65 |
| 31 | 1.78 | I 74% | 1.26 | 0.11 | 0.22 | 0.53 |
| 32 | 1.94 | I 92% | 1.28 | 0.87 | 0.45 | 0.87 |
| 33 | 2.19 | I 98% | 0.63 | 1.04 | 1.19 | 0.95 |
| 34 | 2.29 | I 79% | 0.17 | −0.28 | 1.35 | 0.41 |
| 35 | 2.39 | I 99% | 1.59 | 1.23 | 0.85 | 1.22 |
| 36 | 2.56 | Ag 52% | 0.85 | 0.75 | 1.25 | 0.95 |
| 37 | 2.87 | I 73% | 1.65 | 1.43 | 1.40 | 1.49 |
| 38 | 2.91 | I 89% | 1.08 | 0.95 | 1.02 | 1.02 |
| 39 | 2.95 | I 66% | 1.65 | 2.02 | 1.13 | 1.60 |
| 40 | 3.47 | I 61% | 0.95 | 1.07 | 1.51 | 1.17 |
| 41 | 3.61 | I 54% | 0.70 | 1.19 | 1.10 | 1.00 |
| 42 | 3.76 | I 52% | 0.88 | 1.02 | 0.70 | 0.87 |
| 43 | 4.11 | I 99% | 0.40 | 0.41 | 0.34 | 0.38 |
| 44 | 4.13 | I 99% | 0.46 | 0.43 | 0.37 | 0.42 |
| 45 | 4.62 | I 95% | 0.84 | 0.15 | 0.23 | 0.40 |
| 46 | 4.65 | I 100% | 0.07 | 0.21 | 1.21 | 0.50 |
| 47 | 5.32 | In 53% | 0.37 | 0.57 | 0.03 | 0.33 |
| 48 | 5.35 | In 53% | 0.37 | 0.54 | 0.08 | 0.33 |
| 49 | 5.52 | In 56% | 0.36 | 0.01 | 0.35 | 0.24 |
| 50 | 5.56 | In 56% | 0.47 | −0.09 | 0.42 | 0.27 |
| 51 | 5.80 | In 59% | 0.20 | 0.69 | 0.52 | 0.47 |
| 52 | 5.92 | In 60% | 0.23 | 0.69 | 0.55 | 0.49 |
| 53 | 6.13 | Au 51% | 0.62 | 0.08 | 0.13 | 0.27 |
| 54 | 6.17 | Au 52% | 0.09 | 0.17 | 0.93 | 0.40 |
| 55 | 6.96 | Li 96% | 0.92 | 1.51 | 0.59 | 1.01 |
| 56 | 7.57 | Li 93% | 0.69 | 1.55 | 0.28 | 0.84 |
| 57 | 8.30 | Li 96% | 0.84 | 0.64 | 1.24 | 0.91 |
| 58 | 9.16 | Li 95% | 0.86 | 1.68 | 1.22 | 1.25 |
| 59 | 9.34 | Li 97% | 0.50 | 1.01 | 1.37 | 0.96 |
| 60 | 9.48 | Li 95% | 0.69 | 1.51 | 1.29 | 1.16 |

Over the whole mesh, with the branches numbered by frequency at each wave vector:

| Branch | Range (THz) | Mean γ | Its standard deviation | Heat capacity at 300 K (k) | Mostly |
| --- | --- | --- | --- | --- | --- |
| 1 | 0.08 to 0.66 | 1.76 | 0.71 | 0.991 | I 62% |
| 2 | 0.08 to 0.68 | 2.11 | 0.68 | 0.997 | I 60% |
| 3 | 0.17 to 0.70 | 2.16 | 0.67 | 0.999 | I 60% |
| 4 | 0.52 to 0.74 | 2.05 | 0.57 | 0.999 | I 61% |
| 5 | 0.58 to 0.75 | 1.88 | 0.74 | 0.999 | I 59% |
| 6 | 0.65 to 0.78 | 2.00 | 0.61 | 0.999 | I 58% |
| 7 | 0.72 to 0.81 | 1.82 | 0.57 | 0.999 | I 58% |
| 8 | 0.75 to 0.83 | 1.68 | 0.54 | 0.999 | I 58% |
| 9 | 0.79 to 0.88 | 1.73 | 0.54 | 0.999 | I 60% |
| 10 | 0.82 to 0.93 | 1.88 | 0.46 | 0.998 | I 62% |
| 11 | 0.85 to 0.96 | 1.95 | 0.40 | 0.998 | I 64% |
| 12 | 0.88 to 0.98 | 1.84 | 0.27 | 0.998 | I 64% |
| 13 | 0.93 to 1.02 | 1.85 | 0.26 | 0.998 | I 64% |
| 14 | 0.96 to 1.06 | 1.78 | 0.24 | 0.998 | I 64% |
| 15 | 1.00 to 1.08 | 1.76 | 0.29 | 0.998 | I 66% |
| 16 | 1.03 to 1.12 | 1.84 | 0.31 | 0.998 | I 70% |
| 17 | 1.06 to 1.14 | 1.81 | 0.28 | 0.997 | I 73% |
| 18 | 1.09 to 1.19 | 1.72 | 0.38 | 0.997 | I 73% |
| 19 | 1.14 to 1.26 | 1.40 | 0.50 | 0.997 | I 65% |
| 20 | 1.17 to 1.30 | 1.31 | 0.54 | 0.997 | I 62% |
| 21 | 1.20 to 1.41 | 1.04 | 0.44 | 0.996 | I 61% |
| 22 | 1.25 to 1.46 | 1.15 | 0.46 | 0.996 | I 68% |
| 23 | 1.29 to 1.49 | 1.15 | 0.42 | 0.996 | I 71% |
| 24 | 1.33 to 1.53 | 1.13 | 0.35 | 0.996 | I 70% |
| 25 | 1.36 to 1.57 | 1.23 | 0.29 | 0.995 | I 71% |
| 26 | 1.44 to 1.59 | 1.04 | 0.40 | 0.995 | I 68% |
| 27 | 1.52 to 1.64 | 0.95 | 0.39 | 0.995 | I 68% |
| 28 | 1.61 to 1.78 | 0.77 | 0.19 | 0.994 | I 71% |
| 29 | 1.67 to 1.82 | 0.56 | 0.18 | 0.993 | I 73% |
| 30 | 1.76 to 1.88 | 0.61 | 0.10 | 0.993 | I 76% |
| 31 | 1.77 to 1.91 | 0.61 | 0.07 | 0.993 | I 78% |
| 32 | 1.87 to 2.10 | 0.72 | 0.10 | 0.992 | I 89% |
| 33 | 2.11 to 2.30 | 0.76 | 0.19 | 0.990 | I 80% |
| 34 | 2.17 to 2.32 | 0.85 | 0.25 | 0.989 | I 89% |
| 35 | 2.33 to 2.56 | 1.03 | 0.08 | 0.987 | I 96% |
| 36 | 2.55 to 2.65 | 0.89 | 0.02 | 0.986 | I 54% |
| 37 | 2.85 to 2.94 | 1.25 | 0.08 | 0.982 | I 77% |
| 38 | 2.89 to 2.98 | 1.50 | 0.10 | 0.982 | I 72% |
| 39 | 2.95 to 3.02 | 1.30 | 0.11 | 0.981 | I 74% |
| 40 | 3.44 to 3.48 | 1.12 | 0.02 | 0.975 | I 62% |
| 41 | 3.54 to 3.61 | 0.93 | 0.02 | 0.973 | I 55% |
| 42 | 3.75 to 3.79 | 0.85 | 0.01 | 0.970 | I 53% |
| 43 | 4.10 to 4.14 | 0.42 | 0.01 | 0.965 | I 98% |
| 44 | 4.12 to 4.16 | 0.46 | 0.02 | 0.964 | I 97% |
| 45 | 4.60 to 4.62 | 0.39 | 0.01 | 0.956 | I 96% |
| 46 | 4.65 to 4.66 | 0.48 | 0.01 | 0.955 | I 99% |
| 47 | 5.33 to 5.46 | 0.31 | 0.01 | 0.940 | In 54% |
| 48 | 5.34 to 5.48 | 0.31 | 0.01 | 0.940 | In 54% |
| 49 | 5.46 to 5.57 | 0.27 | 0.01 | 0.938 | In 55% |
| 50 | 5.51 to 5.72 | 0.27 | 0.01 | 0.936 | In 56% |
| 51 | 5.80 to 5.88 | 0.46 | 0.01 | 0.930 | In 59% |
| 52 | 5.86 to 5.95 | 0.45 | 0.01 | 0.929 | In 59% |
| 53 | 6.12 to 6.15 | 0.28 | 0.01 | 0.924 | Au 51% |
| 54 | 6.17 to 6.21 | 0.39 | 0.00 | 0.922 | Au 52% |
| 55 | 6.91 to 6.96 | 0.98 | 0.01 | 0.903 | Li 96% |
| 56 | 7.58 to 8.23 | 0.78 | 0.05 | 0.877 | Li 94% |
| 57 | 8.19 to 8.45 | 0.93 | 0.04 | 0.865 | Li 96% |
| 58 | 9.04 to 9.22 | 1.14 | 0.12 | 0.840 | Li 96% |
| 59 | 9.14 to 9.36 | 1.07 | 0.13 | 0.836 | Li 97% |
| 60 | 9.45 to 9.57 | 1.19 | 0.02 | 0.827 | Li 95% |

#### Expansion to first order

Warming at a fixed cell builds up a thermal pressure, positive in compression, whose slope with temperature is Σ c·γᵢ/V over the modes, where c is a mode's heat capacity. Letting the cell yield turns that into α = S·Σ c·γ/V. At 300 K, Cv = 2.9075 k per atom and V = 36.206 Å³ per atom, so Cv/V = 1.1087 MPa/K.

| Direction | γ, weighted by heat capacity | Thermal pressure's slope (MPa/K) | α (10⁻⁶/K) |
| --- | --- | --- | --- |
| xx | 1.091 | 1.210 | 27.97 |
| yy | 1.244 | 1.379 | 41.35 |
| zz | 1.115 | 1.237 | 26.61 |
| yz | 0.000 | 0.000 | 0.00 |
| xz | −0.103 | −0.114 | −13.33 |
| xy | 0.000 | 0.000 | 0.00 |

The first three add up to a volume coefficient of 95.9×10⁻⁶/K, and the shears are engineering strains. The tensor's principal values are 20.6, 34.0, 41.4×10⁻⁶/K. Zero-point motion alone swells the static cell by 0.53% in volume. The heat capacity at constant pressure adds T·V·α·C·α, which is 0.0986 k per atom at 300 K.

| T (K) | γ = αBV/Cv | α along a (10⁻⁶/K) | along b | along c | α volume | Volume over the static one (%) | Cp (J/(K mol of atoms)) |
| --- | --- | --- | --- | --- | --- | --- | --- |
| 30 | 1.480 | 17.10 | 25.08 | 20.21 | 57.51 | 0.619 | 11.099 |
| 40 | 1.406 | 19.68 | 28.34 | 23.36 | 65.95 | 0.681 | 13.413 |
| 50 | 1.350 | 21.55 | 30.47 | 25.26 | 71.64 | 0.750 | 15.194 |
| 75 | 1.257 | 24.41 | 33.85 | 27.83 | 80.40 | 0.941 | 18.367 |
| 100 | 1.207 | 25.89 | 36.08 | 29.19 | 85.53 | 1.149 | 20.412 |
| 125 | 1.178 | 26.73 | 37.65 | 30.04 | 88.84 | 1.367 | 21.769 |
| 150 | 1.162 | 27.22 | 38.77 | 30.62 | 91.06 | 1.592 | 22.700 |
| 200 | 1.144 | 27.76 | 40.14 | 31.30 | 93.70 | 2.055 | 23.856 |
| 250 | 1.135 | 28.02 | 40.90 | 31.67 | 95.11 | 2.527 | 24.537 |
| 300 | 1.131 | 28.17 | 41.35 | 31.88 | 95.93 | 3.005 | 24.994 |
| 350 | 1.128 | 28.26 | 41.64 | 32.02 | 96.46 | 3.486 | 25.335 |
| 400 | 1.126 | 28.31 | 41.83 | 32.11 | 96.80 | 3.969 | 25.610 |
| 450 | 1.124 | 28.35 | 41.97 | 32.18 | 97.05 | 4.454 | 25.846 |
| 500 | 1.123 | 28.38 | 42.06 | 32.22 | 97.22 | 4.939 | 26.056 |

Under 30 K the mesh is too coarse for the few modes that count. By 600 K the strain from warming has passed 1.7% in the mean or 3% in one direction, and a theory of first order gives no value.

#### The quasi-harmonic approximation over volume

At each of these volumes the cell's shape and the atoms were relaxed in the static potential, and the phonons were calculated again. Energies are in meV per atom, the static one being measured from the static minimum.

| Change (%) | Volume (Å³/atom) | Static energy | Static pressure (GPa) | Lowest mode (THz) | Mean (THz) | Phonons' free energy at 0 K | 300 K | 600 K | 900 K | In the fit |
| --- | --- | --- | --- | --- | --- | --- | --- | --- | --- | --- |
| −3.5 | 34.939 | 2.02 | 0.540 | 0.08 | 3.100 | 19.23 | −79.34 | −268.17 | −497.13 | yes |
| −2.0 | 35.482 | 0.63 | 0.288 | 0.08 | 3.058 | 18.97 | −80.68 | −270.80 | −501.06 | yes |
| −1.0 | 35.844 | 0.15 | 0.137 | 0.08 | 3.031 | 18.80 | −81.55 | −272.51 | −503.62 | yes |
| 0.0 | 36.206 | 0.00 | 0.000 | 0.08 | 3.005 | 18.64 | −82.44 | −274.25 | −506.22 | yes |
| 1.0 | 36.568 | 0.14 | −0.125 | 0.08 | 2.980 | 18.49 | −83.29 | −275.92 | −508.71 | yes |
| 2.0 | 36.930 | 0.55 | −0.237 | 0.07 | 2.957 | 18.34 | −84.14 | −277.58 | −511.19 | yes |
| 3.5 | 37.473 | 1.61 | −0.384 | 0.07 | 2.925 | 18.14 | −85.37 | −280.00 | −514.80 | yes |
| 5.0 | 38.016 | 3.13 | −0.507 | 0.06 | 2.895 | 17.96 | −86.57 | −282.37 | −518.35 | yes |
| 7.0 | 38.740 | 5.73 | −0.637 | 0.05 | 2.862 | 17.75 | −88.05 | −285.29 | −522.73 | yes |
| 9.5 | 39.645 | 9.68 | −0.752 | 0.02i | 2.828 | 17.55 | −89.66 | −288.46 | −527.44 | no |

Modes that are imaginary or under 0.1 THz are left out of the sums, and take their entropy with them. So the fit uses the longest run of volumes round the static one in which a real lowest mode keeps a third of its frequency, the share that is left out changes by under 0.05%, the cell relaxed, and the results lie on smooth curves.

The static energy is fitted by a third-order Birch–Murnaghan curve, which gives the calculated pressures within 0.01 GPa, and the phonons' free energy by a parabola, which misses it at 300 K by at most 0.025 meV per atom. Their sum F is least at the equilibrium volume. There B = V·∂²F/∂V², α = (∂s/∂V)/B with s the entropy, and Cp = Cv + T·V·B·α².

| T (K) | Volume (Å³/atom) | B (GPa) | α volume (10⁻⁶/K) | The same to first order | Cp (J/(K mol of atoms)) |
| --- | --- | --- | --- | --- | --- |
| 0 | 36.3936 | 12.8 | 0.0 | 0.0 | 0.000 |
| 50 | 36.4744 | 12.5 | 72.2 | 71.6 | 15.237 |
| 75 | 36.5447 | 12.3 | 81.9 | 80.4 | 18.408 |
| 100 | 36.6227 | 12.1 | 88.3 | 85.5 | 20.451 |
| 125 | 36.7063 | 11.9 | 92.9 | 88.8 | 21.807 |
| 150 | 36.7928 | 11.7 | 96.5 | 91.1 | 22.737 |
| 200 | 36.9762 | 11.2 | 102.1 | 93.7 | 23.895 |
| 250 | 37.1701 | 10.8 | 106.7 | 95.1 | 24.585 |
| 300 | 37.3725 | 10.3 | 110.9 | 95.9 | 25.060 |
| 350 | 37.5845 | 9.9 | 115.1 | 96.5 | 25.430 |
| 400 | 37.8050 | 9.4 | 119.4 | 96.8 | 25.745 |
| 450 | 38.0359 | 9.0 | 124.0 | 97.0 | 26.031 |
| 500 | 38.2773 | 8.6 | 128.8 | 97.2 | 26.305 |

By 600 K the least free energy has left the volumes in the fit, and no value is given.

#### Error bars

The first-order calculation was repeated with a supercell of 80 atoms, a mesh of 10×6×6 and strains of ±1.0%. Its lowest mode is 0.11 THz. At 300 K the two runs give the following.

| Run | α along a (10⁻⁶/K) | along b | along c | α volume | γ = αBV/Cv | Static B (GPa) | Cp (J/(K mol of atoms)) | Entropy (J/(K mol of atoms)) |
| --- | --- | --- | --- | --- | --- | --- | --- | --- |
| Main | 28.17 | 41.35 | 31.88 | 95.93 | 1.13 | 13.07 | 24.99 | 52.25 |
| Repeated | 28.08 | 35.90 | 36.40 | 94.76 | 1.12 | 13.09 | 24.98 | 52.19 |

The fit over volume was repeated without an outer volume.

| Fit | B (GPa) | α volume (10⁻⁶/K) |
| --- | --- | --- |
| All volumes | 10.33 | 110.89 |
| Without the smallest | 10.41 | 110.01 |
| Without the largest | 10.23 | 113.14 |

The potential was tested against r²SCAN+rVV10 in a cell of 20 atoms of ordering F2-1, at rest and with every atom moved at random by about 0.06 Å along each axis, one way and then the opposite way. The part of the forces that changes sign is harmonic, and the part that keeps its sign is anharmonic.

| Part | DFT's rms force (eV/Å) | The potential's over DFT's, by least squares | Rms miss |
| --- | --- | --- | --- |
| Harmonic | 0.5402 | 0.99 | 2% |
| Anharmonic | 0.1301 | 1.01 | 4% |

Scaling each set of constants to match DFT gives a further row. The expansion goes as the cubic constants over the square of the harmonic ones, γ as their plain ratio, B as the harmonic ones, and the entropy as −1.5R times their logarithm.

| Value | Source | Arithmetic | Change |
| --- | --- | --- | --- |
| Volume expansion, first order (10⁻⁶/K) | supercell, mesh and strain | 94.76 − 95.93 | −1.17 |
| Volume expansion, first order (10⁻⁶/K) | the two theories | 110.89 − 95.93 | 14.96 |
| Volume expansion, first order (10⁻⁶/K) | the potential against DFT | 95.93 × (0.99²/1.01 − 1) | −2.84 |
| Volume expansion, quasi-harmonic over volume (10⁻⁶/K) | the two theories | 95.93 − 110.89 | −14.96 |
| Volume expansion, quasi-harmonic over volume (10⁻⁶/K) | the fit's range | 113.14 − 110.89 | 2.25 |
| Volume expansion, quasi-harmonic over volume (10⁻⁶/K) | the potential against DFT | 110.89 × (0.99²/1.01 − 1) | −3.28 |
| Grüneisen parameter, αBV/Cv | supercell, mesh and strain | 1.12 − 1.13 | −0.01 |
| Grüneisen parameter, αBV/Cv | the two theories | 14.96 × 0.0118, which is BV/Cv in 10⁶ K | 0.18 |
| Grüneisen parameter, αBV/Cv | the potential against DFT | 1.13 × (0.99/1.01 − 1) | −0.02 |
| Cp (J/(K mol of atoms)) | supercell, mesh and strain | 24.98 − 24.99 | −0.01 |
| Cp (J/(K mol of atoms)) | the expansion's bar | 2 × 15.27/95.93 × 0.82, which is Cp − Cv | 0.26 |
| Vibrational entropy (J/(K mol of atoms)) | supercell, mesh and strain | 52.19 − 52.25 | −0.06 |
| Vibrational entropy (J/(K mol of atoms)) | the potential against DFT | 1.5R × ln 0.99 | −0.13 |
| Static bulk modulus (GPa) | supercell, mesh and strain | 13.09 − 13.07 | 0.02 |
| Static bulk modulus (GPa) | the potential against DFT | 13.07 × (1/0.99 − 1) | 0.13 |
| Bulk modulus, quasi-harmonic over volume (GPa) | the fit's range | 10.23 − 10.33 | −0.10 |
| Bulk modulus, quasi-harmonic over volume (GPa) | the potential against DFT | 10.33 × (1/0.99 − 1) | 0.10 |

A value's bar is the root of the sum of the squares of its changes, and at least one in the last place that is printed.

### The polymorph's values

| At 300 K | Value | Error bar | The bar covers | Spread among orderings |
| --- | --- | --- | --- | --- |
| Volume expansion, first order (10⁻⁶/K) | 84.9 | ±48.7 | supercell, mesh and strain; the two theories; the potential against DFT | 4.3 |
| Grüneisen parameter, αBV/Cv | 0.99 | ±0.57 | supercell, mesh and strain; the two theories; the potential against DFT | 0.06 |
| Cp (J/(K mol of atoms)) | 25.26 | ±0.72 | supercell, mesh and strain; the expansion's bar | 0.11 |
| Vibrational entropy (J/(K mol of atoms)) | 52.40 | ±0.05 | supercell, mesh and strain; the potential against DFT | 0.06 |
| Static bulk modulus (GPa) | 12.9 | ±0.1 | supercell, mesh and strain; the potential against DFT | 0.1 |
| Cp (J/(g K)) | 0.213 | ±0.006 | supercell, mesh and strain; the expansion's bar | 0.001 |
| Debye temperature of the hot limit, from the mean square frequency (K) | 242 | not calculated | nothing | 0 |

The linear expansion of ordering F2-6 at 300 K, to first order and in 10⁻⁶/K, is:

| Run | Along a | Along b | Along c | Least principal value | Middle | Greatest |
| --- | --- | --- | --- | --- | --- | --- |
| Main | −0.2 | 16.0 | 82.2 | −40.3 | 16.9 | 106.6 |
| Repeated with other settings | 34.4 | 32.5 | 32.6 | −5.6 | 28.1 | 68.9 |

As a test, six supercells were drawn from the harmonic phonons' own distribution of displacements, with zero-point motion. This is the rms force that the harmonic constants miss in them, as a share of the whole, at the first of 100, 300 and 600 K where it passes 40%. A large share need not shift an element's mean frequency much.

| T (K) | All atoms of ordering F2-6 | Li | Ag | In | I | Au |
| --- | --- | --- | --- | --- | --- | --- |
| 100 | 27% | 28% | 53% | 18% | 23% | 32% |
| 300 | 65% | 44% | 92% | 28% | 38% | 84% |

| T (K) | All atoms of ordering F2-1 | Li | Ag | In | I | Au |
| --- | --- | --- | --- | --- | --- | --- |
| 300 | 44% | 38% | 68% | 29% | 37% | 61% |

Each error bar is the weighted mean of the orderings' own. No bar covers anharmonicity beyond the quasi-harmonic level or the functional's error. The test against DFT enters only as overall ratios of the forces in a fixed cell, and strains nothing, so the potential's error can be far over these bars, most of all in the bulk modulus. With the force constants interpolated between the supercell's own wave vectors, ordering F2-6 has imaginary modes down to 0.12i THz, which are left out of any sum that meets them. At q = (1/2, 1/2, 0) in the conventional cell's reciprocal axes, interpolation gives 0.11i THz, and a supercell that holds that wave vector gives 0.32 THz. So that mode is an artefact of the interpolation. In ordering F2-6 65% of the rms force at 300 K isn't harmonic, so its values at that temperature and above are rough. For Ag in ordering F2-6 53% of the rms force isn't harmonic at 100 K, so that element's motion is rough from there. In ordering F2-1 44% of the rms force at 300 K isn't harmonic, so its values at that temperature and above are rough. No separate long-range electric term is added to the phonons, so the splitting of longitudinal from transverse optical modes is missing at Γ and rough near it. Values above room temperature assume that the phase survives.

## Thermal conductivity of the lattice of polymorph F2

The phonons here are calculated in the learned interatomic potential that was used for the structure search.

Phonons carry heat in two ways. Each mode travels as a particle until it is scattered, which gives κ = Σ c·v·v·τ/V from its heat capacity c, group velocity v and lifetime τ. Where branches lie closer together than their widths, heat also passes between them like a wave. That second part, the coherence, comes from the terms of the Green–Kubo formula that join two different branches at one wave vector, each weighted by a Lorentzian of their difference in frequency with the sum of their widths. It is negligible in simple crystals, but its share grows with temperature, and it can dominate in large or soft cells. Both need the modes' widths, and so the cubic part of the energy.

Polymorph F2 is an ensemble of orderings. The values are for ordering F2-6 (P1, 40 atoms) and ordering F2-1 (Cm, 20 atoms), which stand for 87% and 13% of its weight at 300 K, each for itself and for any uncalculated orderings that are assigned to it. Its values are their averages with those weights, scaled to add up to one, at every temperature, and a spread is their weighted standard deviation. Each is a periodic ordering, so disorder within a crystal isn't included.

### Ordering F2-6

The structure (40 atoms in the primitive cell) is at rest in the potential, and its harmonic constants come from a supercell of 160 atoms.

#### How anharmonic it is

Six supercells were drawn at each temperature from the harmonic phonons' own distribution of displacements, with zero-point motion and without modes under 0.3 THz. The measure is the rms of the force that the harmonic constants miss, over the rms of the whole force. Perturbation theory is taken here to be rough where that passes 0.4.

| T (K) | All atoms | Li | Ag | In | I | Au |
| --- | --- | --- | --- | --- | --- | --- |
| 100 | 0.268 | 0.281 | 0.528 | 0.176 | 0.232 | 0.324 |
| 300 | 0.654 | 0.438 | 0.915 | 0.276 | 0.376 | 0.836 |
| 600 | 0.716 | 0.570 | 0.904 | 0.373 | 0.502 | 0.864 |

#### Third-order force constants

Each atom of the primitive cell was moved by ±0.03 Å along each axis, together with each atom within 6.75 Å of it, in a supercell of 120 atoms. That took 50,544 supercells. From the force F on a third atom, Φ = −[F(+,+) − F(+,−) − F(−,+) + F(−,−)]/(4h²), where h is the step. The constants were kept for the 25,456 ordered sets of three atoms, the first in the primitive cell, that all lie within that range of one another. They should not depend on the order of the three, and averaging over the orders changed them by 0.62%. They should also sum to zero over any one atom, since moving the whole crystal costs nothing. The cut-off breaks that rule slightly, and restoring it changed them by 0.53%.

#### Widths

A mode decays into two others, or merges with one, at a rate given by the golden rule, and its width is that rate over 2π. The sum runs over a mesh of 125 wave vectors, of which 63 are distinct, with tetrahedra for the conservation of energy. Natural isotopes add a width that doesn't depend on temperature. Widths here are full widths in THz, and a lifetime is τ = 1/(2π × width). These are the optical modes at Γ. The rule fails for a mode that is wider than its frequency, and overstates the isotopes' width in a flat branch. No separate long-range electric term is added to the phonons, so the splitting of longitudinal from transverse optical modes is missing at Γ and rough near it.

| Mode | THz | Width at 100 K | 300 K | 600 K | From isotopes | Lifetime at 300 K (ps) |
| --- | --- | --- | --- | --- | --- | --- |
| 4 | 0.48 | overdamped | overdamped | overdamped | 0.0000 | overdamped |
| 5 | 0.58 | 0.2807 | overdamped | overdamped | 0.0000 | overdamped |
| 6 | 0.64 | 0.0963 | 0.2922 | 0.5851 | 0.0000 | 0.545 |
| 7 | 0.64 | 0.0574 | 0.1744 | 0.3493 | 0.0000 | 0.913 |
| 8 | 0.69 | 0.0884 | 0.2699 | 0.5409 | 0.0000 | 0.590 |
| 9 | 0.70 | 0.0297 | 0.0906 | 0.1815 | 0.0000 | 1.76 |
| 10 | 0.73 | 0.0366 | 0.1110 | 0.2223 | 0.0000 | 1.43 |
| 11 | 0.75 | 0.2796 | overdamped | overdamped | 0.0000 | overdamped |
| 12 | 0.75 | 0.0799 | 0.2417 | 0.4838 | 0.0000 | 0.658 |
| 13 | 0.76 | 0.0664 | 0.2004 | 0.4010 | 0.0000 | 0.794 |
| 14 | 0.77 | 0.0354 | 0.1071 | 0.2145 | 0.0000 | 1.49 |
| 15 | 0.79 | 0.0624 | 0.1886 | 0.3774 | 0.0000 | 0.844 |
| 16 | 0.81 | 0.0403 | 0.1232 | 0.2470 | 0.0000 | 1.29 |
| 17 | 0.82 | 0.0477 | 0.1449 | 0.2902 | 0.0000 | 1.10 |
| 18 | 0.82 | 0.0233 | 0.0714 | 0.1432 | 0.0000 | 2.23 |
| 19 | 0.85 | 0.0166 | 0.0510 | 0.1022 | 0.0000 | 3.12 |
| 20 | 0.86 | 0.0183 | 0.0556 | 0.1115 | 0.0000 | 2.86 |
| 21 | 0.87 | 0.0349 | 0.1054 | 0.2109 | 0.0000 | 1.51 |
| 22 | 0.90 | 0.3120 | overdamped | overdamped | 0.0000 | overdamped |
| 23 | 0.92 | 0.0329 | 0.0996 | 0.1993 | 0.0000 | 1.60 |
| 24 | 0.94 | 0.0422 | 0.1282 | 0.2569 | 0.0000 | 1.24 |
| 25 | 0.97 | 0.0470 | 0.1453 | 0.2915 | 0.0000 | 1.10 |
| 26 | 0.99 | 0.0316 | 0.0954 | 0.1909 | 0.0000 | 1.67 |
| 27 | 1.01 | 0.0893 | 0.2698 | 0.5401 | 0.0000 | 0.590 |
| 28 | 1.02 | 0.0182 | 0.0563 | 0.1131 | 0.0000 | 2.83 |
| 29 | 1.03 | 0.0787 | 0.2392 | 0.4794 | 0.0000 | 0.665 |
| 30 | 1.05 | 0.0329 | 0.1001 | 0.2006 | 0.0000 | 1.59 |
| 31 | 1.06 | 0.0612 | 0.1842 | 0.3685 | 0.0000 | 0.864 |
| 32 | 1.07 | 0.0440 | 0.1330 | 0.2662 | 0.0000 | 1.20 |
| 33 | 1.07 | 0.0381 | 0.1152 | 0.2307 | 0.0000 | 1.38 |
| 34 | 1.09 | 0.0319 | 0.0961 | 0.1923 | 0.0000 | 1.66 |
| 35 | 1.10 | 0.1078 | 0.3233 | 0.6465 | 0.0000 | 0.492 |
| 36 | 1.14 | 0.0390 | 0.1184 | 0.2372 | 0.0000 | 1.34 |
| 37 | 1.16 | 0.0576 | 0.1740 | 0.3484 | 0.0000 | 0.914 |
| 38 | 1.17 | 0.0594 | 0.1826 | 0.3662 | 0.0000 | 0.872 |
| 39 | 1.18 | 0.0500 | 0.1504 | 0.3009 | 0.0000 | 1.06 |
| 40 | 1.19 | 0.1767 | 0.5314 | 1.0632 | 0.0000 | 0.299 |
| 41 | 1.23 | 0.1095 | 0.3287 | 0.6575 | 0.0000 | 0.484 |
| 42 | 1.25 | 0.1070 | 0.3217 | 0.6435 | 0.0000 | 0.495 |
| 43 | 1.30 | 0.1083 | 0.3247 | 0.6494 | 0.0000 | 0.490 |
| 44 | 1.33 | 0.3584 | 1.0707 | overdamped | 0.0001 | 0.149 |
| 45 | 1.37 | 0.0878 | 0.2632 | 0.5264 | 0.0000 | 0.605 |
| 46 | 1.38 | 0.0815 | 0.2441 | 0.4882 | 0.0000 | 0.652 |
| 47 | 1.44 | 0.0876 | 0.2616 | 0.5231 | 0.0000 | 0.608 |
| 48 | 1.48 | 0.0391 | 0.1180 | 0.2362 | 0.0000 | 1.35 |
| 49 | 1.49 | 0.0356 | 0.1072 | 0.2146 | 0.0000 | 1.48 |
| 50 | 1.51 | 0.0985 | 0.2953 | 0.5906 | 0.0000 | 0.539 |
| 51 | 1.53 | 0.0342 | 0.1036 | 0.2074 | 0.0000 | 1.54 |
| 52 | 1.56 | 0.0490 | 0.1475 | 0.2952 | 0.0000 | 1.08 |
| 53 | 1.59 | 0.0496 | 0.1503 | 0.3012 | 0.0000 | 1.06 |
| 54 | 1.60 | 0.0415 | 0.1260 | 0.2524 | 0.0000 | 1.26 |
| 55 | 1.64 | 0.0216 | 0.0649 | 0.1298 | 0.0000 | 2.45 |
| 56 | 1.71 | 0.0437 | 0.1311 | 0.2623 | 0.0000 | 1.21 |
| 57 | 1.74 | 0.0311 | 0.0939 | 0.1881 | 0.0000 | 1.69 |
| 58 | 1.75 | 0.0256 | 0.0786 | 0.1578 | 0.0000 | 2.03 |
| 59 | 1.77 | 0.0380 | 0.1164 | 0.2334 | 0.0000 | 1.37 |
| 60 | 1.82 | 0.0282 | 0.0872 | 0.1753 | 0.0000 | 1.83 |
| 61 | 1.85 | 0.0393 | 0.1184 | 0.2370 | 0.0000 | 1.34 |
| 62 | 1.86 | 0.0295 | 0.0891 | 0.1783 | 0.0000 | 1.79 |
| 63 | 1.88 | 0.0476 | 0.1433 | 0.2868 | 0.0000 | 1.11 |
| 64 | 1.98 | 0.0211 | 0.0639 | 0.1279 | 0.0000 | 2.49 |
| 65 | 2.15 | 0.0496 | 0.1517 | 0.3040 | 0.0000 | 1.05 |
| 66 | 2.22 | 0.0365 | 0.1115 | 0.2234 | 0.0000 | 1.43 |
| 67 | 2.27 | 0.0715 | 0.2204 | 0.4420 | 0.0001 | 0.722 |
| 68 | 2.34 | 0.0267 | 0.0819 | 0.1644 | 0.0000 | 1.94 |
| 69 | 2.48 | 0.0244 | 0.0736 | 0.1475 | 0.0000 | 2.16 |
| 70 | 2.59 | 0.1229 | 0.3798 | 0.7620 | 0.0076 | 0.411 |
| 71 | 2.76 | 0.1044 | 0.3209 | 0.6434 | 0.0031 | 0.491 |
| 72 | 2.81 | 0.0711 | 0.2182 | 0.4375 | 0.0043 | 0.715 |
| 73 | 2.85 | 0.0661 | 0.2003 | 0.4011 | 0.0003 | 0.793 |
| 74 | 2.86 | 0.0358 | 0.1099 | 0.2204 | 0.0001 | 1.45 |
| 75 | 2.91 | 0.1511 | 0.4610 | 0.9237 | 0.0000 | 0.345 |
| 76 | 2.93 | 0.0540 | 0.1684 | 0.3383 | 0.0003 | 0.943 |
| 77 | 3.01 | 0.0556 | 0.1717 | 0.3446 | 0.0000 | 0.927 |
| 78 | 3.04 | 0.0795 | 0.2419 | 0.4846 | 0.0025 | 0.651 |
| 79 | 3.12 | 0.1076 | 0.3260 | 0.6527 | 0.0097 | 0.474 |
| 80 | 3.46 | 0.2647 | 0.7697 | 1.5349 | 0.0206 | 0.201 |
| 81 | 3.55 | 0.1768 | 0.5273 | 1.0543 | 0.0014 | 0.301 |
| 82 | 3.74 | 0.1624 | 0.4728 | 0.9430 | 0.0082 | 0.331 |
| 83 | 3.74 | 0.1578 | 0.4598 | 0.9170 | 0.0015 | 0.345 |
| 84 | 3.78 | 0.1496 | 0.4348 | 0.8670 | 0.0111 | 0.357 |
| 85 | 4.11 | 0.0142 | 0.0436 | 0.0875 | 0.0000 | 3.65 |
| 86 | 4.13 | 0.0175 | 0.0523 | 0.1047 | 0.0000 | 3.04 |
| 87 | 4.15 | 0.0347 | 0.1026 | 0.2050 | 0.0002 | 1.55 |
| 88 | 4.16 | 0.0283 | 0.0837 | 0.1672 | 0.0002 | 1.90 |
| 89 | 4.61 | 0.0323 | 0.0917 | 0.1824 | 0.0000 | 1.74 |
| 90 | 4.62 | 0.0312 | 0.0894 | 0.1780 | 0.0000 | 1.78 |
| 91 | 4.63 | 0.0103 | 0.0301 | 0.0601 | 0.0000 | 5.29 |
| 92 | 4.64 | 0.0270 | 0.0775 | 0.1544 | 0.0001 | 2.05 |
| 93 | 5.32 | 0.0138 | 0.0422 | 0.0846 | 0.0000 | 3.77 |
| 94 | 5.34 | 0.0140 | 0.0418 | 0.0836 | 0.0012 | 3.70 |
| 95 | 5.45 | 0.0087 | 0.0275 | 0.0554 | 0.0018 | 5.43 |
| 96 | 5.47 | 0.0097 | 0.0304 | 0.0611 | 0.0012 | 5.05 |
| 97 | 5.50 | 0.0137 | 0.0435 | 0.0876 | 0.0040 | 3.35 |
| 98 | 5.52 | 0.0079 | 0.0237 | 0.0474 | 0.0009 | 6.48 |
| 99 | 5.53 | 0.0098 | 0.0291 | 0.0581 | 0.0009 | 5.32 |
| 100 | 5.58 | 0.0152 | 0.0445 | 0.0887 | 0.0006 | 3.53 |
| 101 | 5.79 | 0.0297 | 0.0832 | 0.1652 | 0.0000 | 1.91 |
| 102 | 5.86 | 0.0344 | 0.0984 | 0.1961 | 0.0030 | 1.57 |
| 103 | 5.86 | 0.0355 | 0.0990 | 0.1966 | 0.0011 | 1.59 |
| 104 | 5.93 | 0.0284 | 0.0804 | 0.1598 | 0.0024 | 1.92 |
| 105 | 6.13 | 0.0069 | 0.0189 | 0.0375 | 0.0004 | 8.24 |
| 106 | 6.14 | 0.0059 | 0.0162 | 0.0322 | 0.0000 | 9.81 |
| 107 | 6.16 | 0.0071 | 0.0214 | 0.0428 | 0.0000 | 7.45 |
| 108 | 6.19 | 0.0064 | 0.0188 | 0.0376 | 0.0001 | 8.41 |
| 109 | 6.95 | 0.1404 | 0.4800 | 0.9744 | the rule fails | none |
| 110 | 7.46 | 0.1654 | 0.5722 | 1.1635 | 0.0000 | 0.278 |
| 111 | 7.70 | 0.0927 | 0.3023 | 0.6107 | the rule fails | none |
| 112 | 7.98 | 0.2108 | 0.6131 | 1.2232 | 0.4265 | 0.153 |
| 113 | 8.28 | 0.1792 | 0.5656 | 1.1387 | 0.0000 | 0.281 |
| 114 | 8.50 | 0.2549 | 0.7835 | 1.5724 | the rule fails | none |
| 115 | 8.55 | 0.2589 | 0.7760 | 1.5527 | 0.1280 | 0.176 |
| 116 | 9.11 | 0.1187 | 0.3423 | 0.6816 | 0.6338 | 0.163 |
| 117 | 9.25 | 0.2269 | 0.6119 | 1.2087 | the rule fails | none |
| 118 | 9.27 | 0.2254 | 0.6073 | 1.1993 | the rule fails | none |
| 119 | 9.32 | 0.2405 | 0.6434 | 1.2695 | the rule fails | none |
| 120 | 9.54 | 0.1305 | 0.3480 | 0.6864 | 0.6303 | 0.163 |

Over the whole mesh at 300 K, with the branches numbered by frequency and the means weighted by heat capacity:

| Branch | Mean THz | Heat capacity (kJ/(m³ K)) | Mean speed (km/s) | Mean width (THz) | Particle conductivity (mW/(m K)) |
| --- | --- | --- | --- | --- | --- |
| 1 | 0.28 | 9.1 | 0.800 | overdamped | 1.6 |
| 2 | 0.37 | 9.5 | 0.744 | 0.2461 | 3.9 |
| 3 | 0.46 | 9.4 | 0.452 | overdamped | 2.0 |
| 4 | 0.51 | 9.5 | 0.346 | overdamped | 0.3 |
| 5 | 0.56 | 9.5 | 0.341 | 0.3284 | 0.5 |
| 6 | 0.59 | 9.5 | 0.316 | 0.3040 | 0.4 |
| 7 | 0.62 | 9.5 | 0.305 | 0.2865 | 0.3 |
| 8 | 0.64 | 9.5 | 0.254 | 0.2608 | 0.2 |
| 9 | 0.66 | 9.5 | 0.258 | 0.2481 | 0.2 |
| 10 | 0.69 | 9.5 | 0.236 | 0.2230 | 0.2 |
| 11 | 0.71 | 9.5 | 0.221 | 0.2485 | 0.2 |
| 12 | 0.73 | 9.5 | 0.200 | 0.2683 | 0.2 |
| 13 | 0.74 | 9.5 | 0.185 | 0.2498 | 0.1 |
| 14 | 0.76 | 9.5 | 0.186 | 0.2545 | 0.1 |
| 15 | 0.78 | 9.5 | 0.195 | 0.2116 | 0.1 |
| 16 | 0.80 | 9.5 | 0.184 | 0.2261 | 0.1 |
| 17 | 0.81 | 9.5 | 0.200 | 0.2147 | 0.1 |
| 18 | 0.83 | 9.5 | 0.192 | 0.2259 | 0.1 |
| 19 | 0.85 | 9.5 | 0.183 | 0.2069 | 0.1 |
| 20 | 0.87 | 9.5 | 0.183 | 0.1837 | 0.1 |
| 21 | 0.89 | 9.5 | 0.143 | 0.2036 | 0.1 |
| 22 | 0.91 | 9.5 | 0.168 | 0.1807 | 0.1 |
| 23 | 0.93 | 9.5 | 0.150 | 0.1853 | 0.1 |
| 24 | 0.95 | 9.5 | 0.160 | 0.1771 | 0.1 |
| 25 | 0.96 | 9.5 | 0.145 | 0.1897 | 0.1 |
| 26 | 0.98 | 9.5 | 0.136 | 0.1543 | 0.1 |
| 27 | 0.99 | 9.5 | 0.122 | 0.1912 | 0.1 |
| 28 | 1.01 | 9.5 | 0.124 | 0.1701 | 0.1 |
| 29 | 1.02 | 9.5 | 0.118 | 0.1660 | 0.1 |
| 30 | 1.04 | 9.5 | 0.125 | 0.1893 | 0.1 |
| 31 | 1.05 | 9.5 | 0.106 | 0.1678 | 0.1 |
| 32 | 1.07 | 9.5 | 0.090 | 0.1513 | 0.0 |
| 33 | 1.08 | 9.5 | 0.116 | 0.1334 | 0.1 |
| 34 | 1.10 | 9.5 | 0.110 | 0.1610 | 0.1 |
| 35 | 1.12 | 9.5 | 0.115 | 0.1754 | 0.1 |
| 36 | 1.13 | 9.5 | 0.123 | 0.2163 | 0.0 |
| 37 | 1.16 | 9.5 | 0.143 | 0.2368 | 0.1 |
| 38 | 1.18 | 9.5 | 0.132 | 0.2116 | 0.1 |
| 39 | 1.20 | 9.5 | 0.129 | 0.2570 | 0.1 |
| 40 | 1.22 | 9.5 | 0.124 | 0.3631 | 0.0 |
| 41 | 1.25 | 9.5 | 0.150 | 0.5356 | 0.1 |
| 42 | 1.27 | 9.5 | 0.149 | 0.5160 | 0.0 |
| 43 | 1.30 | 9.5 | 0.126 | 0.4677 | 0.0 |
| 44 | 1.33 | 9.5 | 0.138 | 0.6692 | 0.1 |
| 45 | 1.36 | 9.5 | 0.173 | 0.3132 | 0.1 |
| 46 | 1.39 | 9.5 | 0.135 | 0.2350 | 0.1 |
| 47 | 1.42 | 9.5 | 0.226 | 0.1398 | 0.3 |
| 48 | 1.44 | 9.5 | 0.179 | 0.1296 | 0.2 |
| 49 | 1.46 | 9.5 | 0.164 | 0.1324 | 0.1 |
| 50 | 1.48 | 9.5 | 0.169 | 0.1404 | 0.1 |
| 51 | 1.51 | 9.5 | 0.163 | 0.1539 | 0.1 |
| 52 | 1.53 | 9.5 | 0.150 | 0.1626 | 0.1 |
| 53 | 1.56 | 9.5 | 0.110 | 0.1658 | 0.1 |
| 54 | 1.60 | 9.5 | 0.118 | 0.1412 | 0.1 |
| 55 | 1.67 | 9.5 | 0.094 | 0.1046 | 0.1 |
| 56 | 1.70 | 9.5 | 0.112 | 0.1176 | 0.1 |
| 57 | 1.74 | 9.5 | 0.134 | 0.1223 | 0.1 |
| 58 | 1.77 | 9.5 | 0.144 | 0.1050 | 0.1 |
| 59 | 1.79 | 9.5 | 0.119 | 0.1158 | 0.1 |
| 60 | 1.81 | 9.5 | 0.102 | 0.1017 | 0.1 |
| 61 | 1.84 | 9.5 | 0.080 | 0.0981 | 0.0 |
| 62 | 1.86 | 9.5 | 0.108 | 0.1038 | 0.1 |
| 63 | 1.88 | 9.5 | 0.076 | 0.1121 | 0.0 |
| 64 | 2.00 | 9.4 | 0.104 | 0.0709 | 0.1 |
| 65 | 2.20 | 9.4 | 0.159 | 0.1964 | 0.1 |
| 66 | 2.24 | 9.4 | 0.101 | 0.1697 | 0.0 |
| 67 | 2.27 | 9.4 | 0.084 | 0.1373 | 0.0 |
| 68 | 2.32 | 9.4 | 0.122 | 0.0916 | 0.1 |
| 69 | 2.48 | 9.4 | 0.029 | 0.0852 | 0.0 |
| 70 | 2.58 | 9.4 | 0.027 | 0.3880 | 0.0 |
| 71 | 2.77 | 9.4 | 0.033 | 0.2956 | 0.0 |
| 72 | 2.80 | 9.4 | 0.032 | 0.2267 | 0.0 |
| 73 | 2.84 | 9.4 | 0.050 | 0.2047 | 0.0 |
| 74 | 2.86 | 9.4 | 0.042 | 0.1293 | 0.0 |
| 75 | 2.93 | 9.4 | 0.083 | 0.3108 | 0.0 |
| 76 | 2.96 | 9.4 | 0.090 | 0.2126 | 0.0 |
| 77 | 2.99 | 9.4 | 0.056 | 0.2103 | 0.0 |
| 78 | 3.05 | 9.3 | 0.053 | 0.2610 | 0.0 |
| 79 | 3.12 | 9.3 | 0.034 | 0.3592 | 0.0 |
| 80 | 3.47 | 9.3 | 0.020 | 0.7542 | 0.0 |
| 81 | 3.56 | 9.3 | 0.019 | 0.5411 | 0.0 |
| 82 | 3.74 | 9.3 | 0.025 | 0.4987 | 0.0 |
| 83 | 3.75 | 9.2 | 0.040 | 0.4969 | 0.0 |
| 84 | 3.78 | 9.2 | 0.036 | 0.4433 | 0.0 |
| 85 | 4.12 | 9.2 | 0.033 | 0.0543 | 0.0 |
| 86 | 4.13 | 9.2 | 0.019 | 0.0578 | 0.0 |
| 87 | 4.15 | 9.2 | 0.034 | 0.0878 | 0.0 |
| 88 | 4.16 | 9.2 | 0.029 | 0.0891 | 0.0 |
| 89 | 4.61 | 9.1 | 0.010 | 0.0868 | 0.0 |
| 90 | 4.62 | 9.1 | 0.018 | 0.0936 | 0.0 |
| 91 | 4.63 | 9.1 | 0.010 | 0.0377 | 0.0 |
| 92 | 4.64 | 9.1 | 0.011 | 0.0721 | 0.0 |
| 93 | 5.34 | 9.0 | 0.147 | 0.0416 | 0.3 |
| 94 | 5.37 | 9.0 | 0.153 | 0.0432 | 0.3 |
| 95 | 5.43 | 9.0 | 0.117 | 0.0325 | 0.2 |
| 96 | 5.47 | 8.9 | 0.120 | 0.0358 | 0.3 |
| 97 | 5.49 | 8.9 | 0.071 | 0.0365 | 0.1 |
| 98 | 5.52 | 8.9 | 0.135 | 0.0373 | 0.3 |
| 99 | 5.55 | 8.9 | 0.166 | 0.0447 | 0.3 |
| 100 | 5.62 | 8.9 | 0.327 | 0.0556 | 1.0 |
| 101 | 5.82 | 8.9 | 0.103 | 0.0887 | 0.1 |
| 102 | 5.85 | 8.9 | 0.118 | 0.0898 | 0.1 |
| 103 | 5.88 | 8.9 | 0.130 | 0.0853 | 0.1 |
| 104 | 5.93 | 8.8 | 0.133 | 0.0787 | 0.1 |
| 105 | 6.13 | 8.8 | 0.012 | 0.0313 | 0.0 |
| 106 | 6.15 | 8.8 | 0.006 | 0.0333 | 0.0 |
| 107 | 6.17 | 8.8 | 0.048 | 0.0214 | 0.1 |
| 108 | 6.19 | 8.8 | 0.024 | 0.0197 | 0.0 |
| 109 | 6.96 | 8.6 | 0.084 | the rule fails | 0.0 |
| 110 | 7.53 | 8.5 | 0.265 | 1.2623 | 0.0 |
| 111 | 7.72 | 8.4 | 0.079 | the rule fails | 0.0 |
| 112 | 7.96 | 8.3 | 0.293 | 0.9941 | 0.0 |
| 113 | 8.31 | 8.2 | 0.117 | 1.8273 | 0.0 |
| 114 | 8.51 | 8.2 | 0.172 | the rule fails | 0.0 |
| 115 | 8.61 | 8.2 | 0.267 | 1.3260 | 0.0 |
| 116 | 9.14 | 8.0 | 0.156 | 1.4279 | 0.0 |
| 117 | 9.24 | 8.0 | 0.115 | the rule fails | 0.0 |
| 118 | 9.28 | 8.0 | 0.128 | the rule fails | 0.0 |
| 119 | 9.33 | 7.9 | 0.121 | the rule fails | 0.0 |
| 120 | 9.57 | 7.9 | 0.168 | 1.6534 | 0.0 |

The heat capacity comes to 1.11 MJ/(m³ K), and the last column to 0.0183 W/(m K). The mean mode moves at 0.14 km/s. Weighted by the particle conductivity, the median speed is 0.42 km/s, the median lifetime 1.8 ps and the median mean free path 0.75 nm.

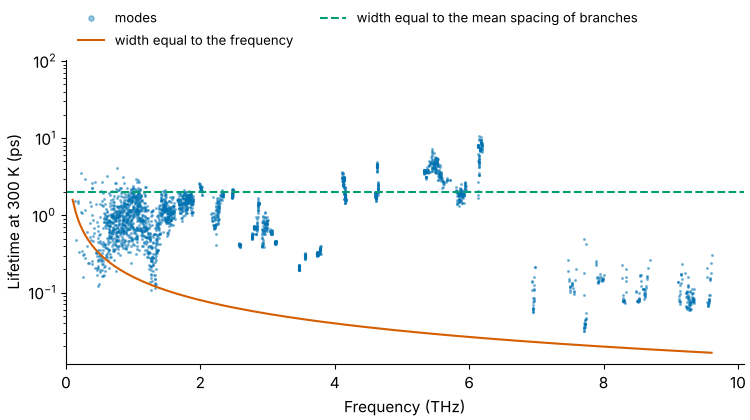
The lifetimes at 300 K of 2,500 modes of ordering F2-6, picked at random from the mesh's distinct wave vectors. Modes below the dashed line overlap their neighbours, as do some above it where branches crowd. Below the solid line a mode would hardly oscillate, and 49 of those drawn lie there. The short lifetimes in flat branches from 7.0 THz up are probably artefacts of the rule for isotopes, which fails there.

#### The conductivity

Conductivities are in W/(m K). x, y and z are the Cartesian axes in which the conventional cell's unit vectors are a = (1.000, 0.000, 0.000), b = (−0.308, 0.951, 0.000), c = (−0.246, −0.359, 0.900).

| T (K) | xx | yy | zz | yz | xz | xy | Mean as particles | Mean between branches | Mean in total | Width ÷ frequency, capped at 100%, mean by heat capacity |
| --- | --- | --- | --- | --- | --- | --- | --- | --- | --- | --- |
| 50 | 0.144 | 0.147 | 0.220 | −0.029 | −0.021 | 0.002 | 0.090 | 0.080 | 0.171 | 3.9% |
| 100 | 0.127 | 0.127 | 0.184 | −0.024 | −0.017 | −0.001 | 0.050 | 0.096 | 0.146 | 6.5% |
| 150 | 0.121 | 0.121 | 0.168 | −0.021 | −0.015 | −0.001 | 0.035 | 0.101 | 0.137 | 8.9% |
| 200 | 0.118 | 0.118 | 0.158 | −0.019 | −0.013 | −0.001 | 0.027 | 0.105 | 0.132 | 11.3% |
| 300 | 0.117 | 0.117 | 0.149 | −0.015 | −0.011 | 0.000 | 0.018 | 0.109 | 0.128 | 15.8% |
| 400 | 0.118 | 0.119 | 0.145 | −0.012 | −0.009 | 0.002 | 0.014 | 0.113 | 0.127 | 20.1% |
| 500 | 0.120 | 0.123 | 0.144 | −0.010 | −0.007 | 0.004 | 0.011 | 0.118 | 0.129 | 24.0% |
| 600 | 0.123 | 0.127 | 0.144 | −0.008 | −0.006 | 0.006 | 0.009 | 0.122 | 0.131 | 27.6% |
| 750 | 0.127 | 0.133 | 0.147 | −0.006 | −0.004 | 0.009 | 0.007 | 0.128 | 0.136 | 32.5% |
| 900 | 0.132 | 0.140 | 0.150 | −0.004 | −0.002 | 0.012 | 0.006 | 0.134 | 0.141 | 36.9% |

At 300 K the principal values are 0.109, 0.117 and 0.157, and the terms between branches give 86% of the mean. From 300 to 600 K the mean goes as T to the power 0.04, where particles with a classical heat capacity would give −1. The value at 50 K hangs on few modes, and is the least sure.

With the heat capacity C, the mean conductivity gives the diffusivity κ/C, which sets how fast a change of temperature spreads, and the effusivity √(κC), which sets how much heat a surface takes up.

| T (K) | κ (W/(m K)) | C (MJ/(m³ K)) | Diffusivity (mm²/s) | Effusivity (W √s/(m² K)) |
| --- | --- | --- | --- | --- |
| 100 | 0.146 | 0.925 | 0.158 | 370 |
| 300 | 0.128 | 1.11 | 0.115 | 380 |
| 600 | 0.131 | 1.13 | 0.116 | 390 |

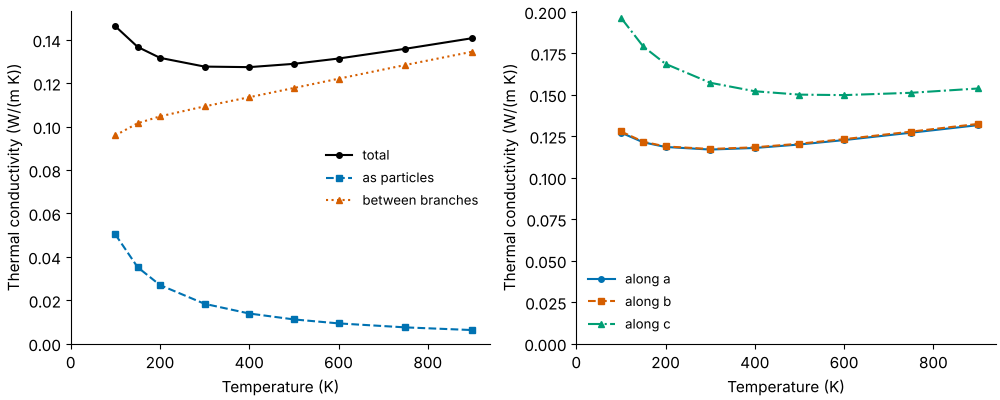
The lattice's thermal conductivity of ordering F2-6, from the first run (on a mesh, with Lorentzian lines), as the mean over directions with its two parts (left), and in total along the conventional cell's axes (right).

#### Which phonons carry it

| Frequency (THz) | Particle conductivity at 300 K (mW/(m K)) |
| --- | --- |
| 0.00 to 0.48 | 7.4 |
| 0.48 to 0.96 | 4.0 |
| 0.96 to 1.44 | 1.6 |
| 1.44 to 1.92 | 1.3 |
| 1.92 to 2.40 | 0.3 |
| 2.40 to 2.88 | 0.0 |
| 2.88 to 3.36 | 0.1 |
| 3.36 to 3.85 | 0.0 |
| 3.85 to 4.33 | 0.0 |
| 4.33 to 4.81 | 0.0 |
| 4.81 to 5.29 | 0.0 |
| 5.29 to 5.77 | 2.8 |
| 5.77 to 6.25 | 0.5 |
| 6.25 to 6.73 | 0.0 |
| 6.73 to 7.21 | 0.0 |
| 7.21 to 7.69 | 0.0 |
| 7.69 to 8.17 | 0.0 |
| 8.17 to 8.65 | 0.0 |
| 8.65 to 9.13 | 0.0 |
| 9.13 to 9.61 | 0.0 |

| Mean free path up to (nm) | Share of the particle conductivity |
| --- | --- |
| 0.030 | 0.4% |
| 0.060 | 1.7% |
| 0.12 | 6.0% |
| 0.24 | 18.8% |
| 0.48 | 38.0% |
| 0.96 | 58.1% |
| 1.9 | 73.2% |
| 3.9 | 83.0% |
| 7.7 | 97.1% |

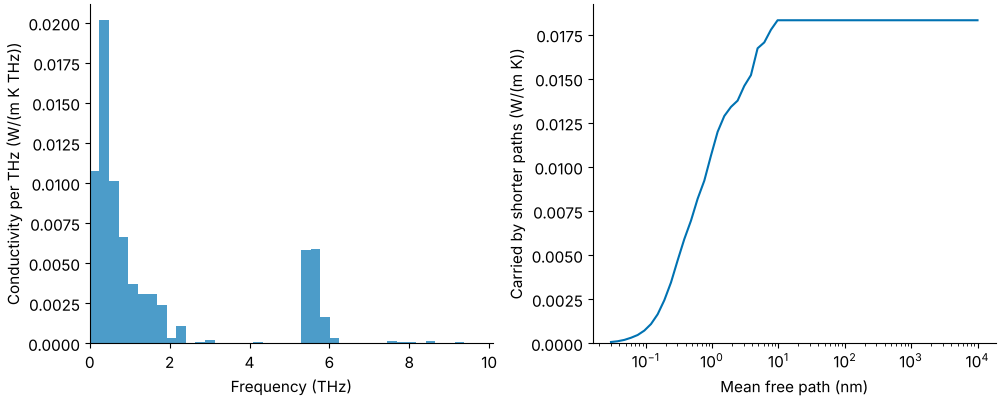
Which phonons of ordering F2-6 carry the particle part of the conductivity at 300 K, by frequency (left) and accumulated over mean free path (right). Half of it comes from under 0.7 THz, and half from paths shorter than 0.75 nm.

Walls a distance L apart add a rate of about v/L to each mode. This is the mean conductivity with them, taking the terms between branches as unchanged, beside that of an isotopically pure crystal.

| T (K) | Large crystal | L = 10 nm | L = 30 nm | L = 100 nm | L = 1,000 nm | No isotopes |
| --- | --- | --- | --- | --- | --- | --- |
| 100 | 0.146 | 0.133 | 0.140 | 0.144 | 0.146 | 0.147 |
| 300 | 0.128 | 0.125 | 0.127 | 0.127 | 0.128 | 0.128 |
| 600 | 0.131 | 0.131 | 0.131 | 0.131 | 0.131 | 0.131 |

#### Convergence

At 300 K, as means over directions in W/(m K):

| Run | Wave vectors | Range of the constants (Å) | As particles | Between branches | Total |
| --- | --- | --- | --- | --- | --- |
| Main | 125 | 6.75 | 0.018 | 0.109 | 0.128 |
| Coarser mesh | 48 | 6.75 | 0.017 | 0.108 | 0.125 |
| Coarser mesh and shorter range | 48 | 5.54 | 0.016 | 0.108 | 0.124 |

The bar below also uses the test against r²SCAN+rVV10 that was made for the thermal expansion, in which the potential's harmonic forces were 1.00 times DFT's, and its anharmonic ones 1.03 times.

The runs' differences give an error bar on the mean at 300 K. Where the finer mesh gives more, what a mesh misses is taken to go as its spacing. The particle part goes as the harmonic constants to the power 3.5, over the square of the cubic ones, and the coherence roughly as the root of the harmonic ones. Scaling each set to match DFT's forces gives the last two rows.

| Source | Arithmetic | Change (W/(m K)) |
| --- | --- | --- |
| Mesh, carried on to an endless one | (0.128 − 0.125)/(∛(125/48) − 1) | 0.008 |
| Range of the constants | 0.124 − 0.125 | −0.001 |
| The potential against DFT, in the particle part | 0.018 × (1.03²/1.00^3.5 − 1) | 0.001 |
| The potential against DFT, in the coherence | 0.109 × (1/√1.00 − 1) | 0.000 |

The root of the sum of their squares is 0.008 W/(m K).

A finite mesh misses the longest sound waves, and relaxation times treat collisions that keep the crystal momentum as if they resisted the flow. Both tend to make the value too low, and leaving out four-phonon scattering and defects makes it too high.

### Ordering F2-1

The structure (20 atoms in the primitive cell) is at rest in the potential, and its harmonic constants come from a supercell of 160 atoms.

#### How anharmonic it is

Six supercells were drawn at each temperature from the harmonic phonons' own distribution of displacements, with zero-point motion and without modes under 0.3 THz. The measure is the rms of the force that the harmonic constants miss, over the rms of the whole force. Perturbation theory is taken here to be rough where that passes 0.4.

| T (K) | All atoms | Li | Ag | In | I | Au |
| --- | --- | --- | --- | --- | --- | --- |
| 100 | 0.232 | 0.290 | 0.364 | 0.188 | 0.223 | 0.203 |
| 300 | 0.442 | 0.383 | 0.685 | 0.290 | 0.366 | 0.606 |
| 600 | 0.531 | 0.521 | 0.770 | 0.381 | 0.488 | 0.568 |

#### Third-order force constants

Each atom of the primitive cell was moved by ±0.03 Å along each axis, together with each atom within 7.04 Å of it, in a supercell of 140 atoms. That took 28,728 supercells. From the force F on a third atom, Φ = −[F(+,+) − F(+,−) − F(−,+) + F(−,−)]/(4h²), where h is the step. The constants were kept for the 15,500 ordered sets of three atoms, the first in the primitive cell, that all lie within that range of one another. They should not depend on the order of the three, and averaging over the orders changed them by 0.54%. They should also sum to zero over any one atom, since moving the whole crystal costs nothing. The cut-off breaks that rule slightly, and restoring it changed them by 0.40%.

#### Widths

A mode decays into two others, or merges with one, at a rate given by the golden rule, and its width is that rate over 2π. The sum runs over a mesh of 330 wave vectors, of which 112 are distinct, with tetrahedra for the conservation of energy. Natural isotopes add a width that doesn't depend on temperature. Widths here are full widths in THz, and a lifetime is τ = 1/(2π × width). These are the optical modes at Γ. The rule fails for a mode that is wider than its frequency, and overstates the isotopes' width in a flat branch. No separate long-range electric term is added to the phonons, so the splitting of longitudinal from transverse optical modes is missing at Γ and rough near it.

| Mode | THz | Width at 100 K | 300 K | 600 K | From isotopes | Lifetime at 300 K (ps) |
| --- | --- | --- | --- | --- | --- | --- |
| 4 | 0.62 | 0.0160 | 0.0491 | 0.0985 | 0.0000 | 3.24 |
| 5 | 0.64 | 0.0562 | 0.1717 | 0.3440 | 0.0000 | 0.927 |
| 6 | 0.75 | 0.0260 | 0.0793 | 0.1588 | 0.0000 | 2.01 |
| 7 | 0.78 | 0.0054 | 0.0178 | 0.0360 | 0.0000 | 8.93 |
| 8 | 0.80 | 0.0378 | 0.1174 | 0.2357 | 0.0000 | 1.36 |
| 9 | 0.82 | 0.0433 | 0.1327 | 0.2659 | 0.0000 | 1.20 |
| 10 | 0.92 | 0.0121 | 0.0368 | 0.0738 | 0.0000 | 4.32 |
| 11 | 0.93 | 0.0184 | 0.0563 | 0.1130 | 0.0000 | 2.83 |
| 12 | 0.94 | 0.0146 | 0.0449 | 0.0902 | 0.0000 | 3.54 |
| 13 | 0.98 | 0.0086 | 0.0270 | 0.0542 | 0.0000 | 5.90 |
| 14 | 1.01 | 0.0341 | 0.1038 | 0.2079 | 0.0000 | 1.53 |
| 15 | 1.05 | 0.0096 | 0.0303 | 0.0611 | 0.0000 | 5.25 |
| 16 | 1.09 | 0.0090 | 0.0276 | 0.0552 | 0.0000 | 5.78 |
| 17 | 1.13 | 0.0118 | 0.0362 | 0.0726 | 0.0000 | 4.40 |
| 18 | 1.20 | 0.0371 | 0.1163 | 0.2338 | 0.0000 | 1.37 |
| 19 | 1.25 | 0.0180 | 0.0561 | 0.1127 | 0.0000 | 2.84 |
| 20 | 1.26 | 0.0408 | 0.1249 | 0.2504 | 0.0001 | 1.27 |
| 21 | 1.39 | 0.0330 | 0.0994 | 0.1989 | 0.0000 | 1.60 |
| 22 | 1.43 | 0.1690 | 0.5100 | 1.0206 | 0.0001 | 0.312 |
| 23 | 1.50 | 0.0315 | 0.0967 | 0.1942 | 0.0000 | 1.65 |
| 24 | 1.51 | 0.0532 | 0.1600 | 0.3202 | 0.0000 | 0.995 |
| 25 | 1.55 | 0.0368 | 0.1102 | 0.2204 | 0.0000 | 1.44 |
| 26 | 1.57 | 0.0376 | 0.1129 | 0.2258 | 0.0000 | 1.41 |
| 27 | 1.64 | 0.0372 | 0.1130 | 0.2264 | 0.0000 | 1.41 |
| 28 | 1.64 | 0.0080 | 0.0242 | 0.0484 | 0.0000 | 6.58 |
| 29 | 1.67 | 0.0498 | 0.1497 | 0.2995 | 0.0000 | 1.06 |
| 30 | 1.76 | 0.0160 | 0.0481 | 0.0962 | 0.0000 | 3.31 |
| 31 | 1.78 | 0.0168 | 0.0508 | 0.1016 | 0.0000 | 3.13 |
| 32 | 1.94 | 0.0241 | 0.0720 | 0.1439 | 0.0000 | 2.21 |
| 33 | 2.19 | 0.0133 | 0.0426 | 0.0862 | 0.0000 | 3.73 |
| 34 | 2.29 | 0.0783 | 0.2389 | 0.4786 | 0.0001 | 0.666 |
| 35 | 2.39 | 0.0247 | 0.0746 | 0.1494 | 0.0000 | 2.13 |
| 36 | 2.56 | 0.1434 | 0.4482 | 0.9001 | 0.0018 | 0.354 |
| 37 | 2.87 | 0.0687 | 0.2117 | 0.4247 | 0.0003 | 0.751 |
| 38 | 2.91 | 0.0971 | 0.2935 | 0.5875 | 0.0001 | 0.542 |
| 39 | 2.95 | 0.1237 | 0.3708 | 0.7418 | 0.0008 | 0.428 |
| 40 | 3.47 | 0.3174 | 0.9187 | 1.8309 | 0.0053 | 0.172 |
| 41 | 3.61 | 0.1227 | 0.3577 | 0.7135 | 0.0000 | 0.445 |
| 42 | 3.76 | 0.1164 | 0.3364 | 0.6705 | 0.0061 | 0.465 |
| 43 | 4.11 | 0.0154 | 0.0461 | 0.0921 | 0.0000 | 3.46 |
| 44 | 4.13 | 0.0134 | 0.0408 | 0.0818 | 0.0000 | 3.90 |
| 45 | 4.62 | 0.0421 | 0.1192 | 0.2370 | 0.0000 | 1.34 |
| 46 | 4.65 | 0.0085 | 0.0251 | 0.0501 | 0.0000 | 6.35 |
| 47 | 5.32 | 0.0083 | 0.0247 | 0.0493 | 0.0000 | 6.45 |
| 48 | 5.35 | 0.0109 | 0.0318 | 0.0635 | 0.0014 | 4.79 |
| 49 | 5.52 | 0.0109 | 0.0320 | 0.0638 | 0.0014 | 4.77 |
| 50 | 5.56 | 0.0119 | 0.0349 | 0.0697 | 0.0008 | 4.46 |
| 51 | 5.80 | 0.0155 | 0.0427 | 0.0847 | 0.0000 | 3.73 |
| 52 | 5.92 | 0.0251 | 0.0692 | 0.1373 | 0.0018 | 2.24 |
| 53 | 6.13 | 0.0032 | 0.0086 | 0.0169 | 0.0000 | 18.6 |
| 54 | 6.17 | 0.0060 | 0.0174 | 0.0348 | 0.0000 | 9.14 |
| 55 | 6.96 | 0.1505 | 0.5153 | 1.0460 | the rule fails | none |
| 56 | 7.57 | 0.2019 | 0.6460 | 1.3028 | 0.0000 | 0.246 |
| 57 | 8.30 | 0.2547 | 0.7905 | 1.5887 | 0.3090 | 0.145 |
| 58 | 9.16 | 0.1194 | 0.3248 | 0.6424 | 1.4134 | 0.0916 |
| 59 | 9.34 | 0.1730 | 0.4643 | 0.9164 | 0.7426 | 0.132 |
| 60 | 9.48 | 0.1420 | 0.3769 | 0.7428 | 0.4458 | 0.193 |

Over the whole mesh at 300 K, with the branches numbered by frequency and the means weighted by heat capacity:

| Branch | Mean THz | Heat capacity (kJ/(m³ K)) | Mean speed (km/s) | Mean width (THz) | Particle conductivity (mW/(m K)) |
| --- | --- | --- | --- | --- | --- |
| 1 | 0.44 | 19.0 | 0.649 | 0.0391 | 25.7 |
| 2 | 0.51 | 19.0 | 0.683 | 0.0452 | 22.2 |
| 3 | 0.59 | 19.0 | 0.519 | 0.0552 | 19.9 |
| 4 | 0.64 | 19.0 | 0.412 | 0.0676 | 4.7 |
| 5 | 0.69 | 19.0 | 0.291 | 0.0600 | 2.4 |
| 6 | 0.73 | 19.0 | 0.251 | 0.0685 | 1.6 |
| 7 | 0.76 | 19.0 | 0.237 | 0.0706 | 1.3 |
| 8 | 0.80 | 19.0 | 0.229 | 0.0709 | 1.5 |
| 9 | 0.83 | 19.0 | 0.264 | 0.0657 | 1.7 |
| 10 | 0.87 | 19.0 | 0.266 | 0.0595 | 1.8 |
| 11 | 0.91 | 19.0 | 0.236 | 0.0560 | 1.6 |
| 12 | 0.94 | 19.0 | 0.216 | 0.0518 | 1.3 |
| 13 | 0.98 | 19.0 | 0.242 | 0.0408 | 1.9 |
| 14 | 1.01 | 19.0 | 0.213 | 0.0404 | 1.5 |
| 15 | 1.04 | 19.0 | 0.168 | 0.0381 | 1.0 |
| 16 | 1.07 | 19.0 | 0.169 | 0.0437 | 0.9 |
| 17 | 1.11 | 19.0 | 0.176 | 0.0463 | 0.9 |
| 18 | 1.14 | 19.0 | 0.198 | 0.0616 | 1.0 |
| 19 | 1.20 | 19.0 | 0.220 | 0.0867 | 0.8 |
| 20 | 1.24 | 19.0 | 0.226 | 0.0917 | 1.0 |
| 21 | 1.31 | 19.0 | 0.280 | 0.1632 | 1.0 |
| 22 | 1.36 | 19.0 | 0.261 | 0.1205 | 1.2 |
| 23 | 1.39 | 19.0 | 0.238 | 0.1341 | 0.6 |
| 24 | 1.42 | 19.0 | 0.290 | 0.1442 | 0.8 |
| 25 | 1.47 | 19.0 | 0.274 | 0.1546 | 1.0 |
| 26 | 1.52 | 19.0 | 0.218 | 0.1721 | 0.4 |
| 27 | 1.59 | 19.0 | 0.206 | 0.1741 | 0.3 |
| 28 | 1.68 | 19.0 | 0.235 | 0.1289 | 0.6 |
| 29 | 1.75 | 18.9 | 0.219 | 0.0947 | 0.7 |
| 30 | 1.81 | 18.9 | 0.165 | 0.0855 | 0.5 |
| 31 | 1.85 | 18.9 | 0.176 | 0.0809 | 0.5 |
| 32 | 1.99 | 18.9 | 0.261 | 0.0630 | 1.3 |
| 33 | 2.19 | 18.9 | 0.223 | 0.2898 | 0.3 |
| 34 | 2.27 | 18.9 | 0.183 | 0.1423 | 0.4 |
| 35 | 2.46 | 18.8 | 0.247 | 0.0725 | 1.0 |
| 36 | 2.61 | 18.8 | 0.118 | 0.3963 | 0.0 |
| 37 | 2.89 | 18.7 | 0.115 | 0.3319 | 0.0 |
| 38 | 2.94 | 18.7 | 0.106 | 0.2442 | 0.1 |
| 39 | 3.00 | 18.7 | 0.083 | 0.3139 | 0.0 |
| 40 | 3.46 | 18.6 | 0.038 | 0.7350 | 0.0 |
| 41 | 3.58 | 18.6 | 0.071 | 0.3103 | 0.0 |
| 42 | 3.76 | 18.5 | 0.041 | 0.3462 | 0.0 |
| 43 | 4.12 | 18.4 | 0.041 | 0.0513 | 0.0 |
| 44 | 4.14 | 18.4 | 0.047 | 0.0595 | 0.0 |
| 45 | 4.61 | 18.2 | 0.022 | 0.1179 | 0.0 |
| 46 | 4.65 | 18.2 | 0.013 | 0.0241 | 0.0 |
| 47 | 5.40 | 17.9 | 0.153 | 0.0271 | 1.2 |
| 48 | 5.42 | 17.9 | 0.172 | 0.0246 | 1.6 |
| 49 | 5.50 | 17.9 | 0.169 | 0.0312 | 1.1 |
| 50 | 5.57 | 17.9 | 0.262 | 0.0316 | 2.7 |
| 51 | 5.84 | 17.7 | 0.145 | 0.0724 | 0.3 |
| 52 | 5.90 | 17.7 | 0.151 | 0.0984 | 0.3 |
| 53 | 6.13 | 17.6 | 0.030 | 0.0313 | 0.1 |
| 54 | 6.19 | 17.6 | 0.043 | 0.0190 | 0.1 |
| 55 | 6.94 | 17.2 | 0.065 | the rule fails | 0.0 |
| 56 | 7.90 | 16.7 | 0.727 | 0.8360 | 0.8 |
| 57 | 8.30 | 16.5 | 0.298 | 1.0853 | 0.1 |
| 58 | 9.14 | 16.0 | 0.210 | 1.2616 | 0.1 |
| 59 | 9.25 | 15.9 | 0.274 | 0.9943 | 0.1 |
| 60 | 9.52 | 15.8 | 0.178 | 1.2849 | 0.0 |

The heat capacity comes to 1.11 MJ/(m³ K), and the last column to 0.114 W/(m K). The mean mode moves at 0.22 km/s and has a width of 0.22 THz, against a mean spacing between branches of 9.57/60 = 0.16 THz. Weighted by the particle conductivity, the median speed is 0.79 km/s, the median lifetime 5.5 ps and the median mean free path 3.7 nm.

#### The conductivity

Conductivities are in W/(m K). x, y and z are the Cartesian axes in which the conventional cell's unit vectors are a = (−1.000, 0.000, 0.015), b = (0.000, 1.000, 0.000), c = (0.416, 0.000, −0.910).

| T (K) | xx | yy | zz | yz | xz | xy | Mean as particles | Mean between branches | Mean in total | Width ÷ frequency, capped at 100%, mean by heat capacity |
| --- | --- | --- | --- | --- | --- | --- | --- | --- | --- | --- |
| 50 | 0.646 | 0.484 | 0.995 | 0.000 | −0.142 | 0.000 | 0.666 | 0.042 | 0.708 | 1.2% |
| 100 | 0.353 | 0.289 | 0.551 | 0.000 | −0.084 | 0.000 | 0.335 | 0.063 | 0.398 | 2.3% |
| 150 | 0.263 | 0.229 | 0.408 | 0.000 | −0.063 | 0.000 | 0.226 | 0.074 | 0.300 | 3.4% |
| 200 | 0.218 | 0.200 | 0.336 | 0.000 | −0.051 | 0.000 | 0.170 | 0.081 | 0.251 | 4.5% |
| 300 | 0.177 | 0.171 | 0.265 | 0.000 | −0.038 | 0.000 | 0.114 | 0.090 | 0.204 | 6.7% |
| 400 | 0.159 | 0.157 | 0.231 | 0.000 | −0.031 | 0.000 | 0.086 | 0.096 | 0.182 | 8.9% |
| 500 | 0.150 | 0.149 | 0.211 | 0.000 | −0.027 | 0.000 | 0.069 | 0.101 | 0.170 | 11.0% |
| 600 | 0.145 | 0.144 | 0.198 | 0.000 | −0.023 | 0.000 | 0.057 | 0.105 | 0.162 | 13.2% |
| 750 | 0.142 | 0.139 | 0.185 | 0.000 | −0.020 | 0.000 | 0.046 | 0.110 | 0.156 | 16.6% |
| 900 | 0.142 | 0.137 | 0.177 | 0.000 | −0.017 | 0.000 | 0.038 | 0.114 | 0.152 | 19.9% |

At 300 K the principal values are 0.163, 0.171 and 0.280, and the terms between branches give 44% of the mean. From 300 to 600 K the mean goes as T to the power −0.33, where particles with a classical heat capacity would give −1. The value at 50 K hangs on few modes, and is the least sure.

With the heat capacity C, the mean conductivity gives the diffusivity κ/C, which sets how fast a change of temperature spreads, and the effusivity √(κC), which sets how much heat a surface takes up.

| T (K) | κ (W/(m K)) | C (MJ/(m³ K)) | Diffusivity (mm²/s) | Effusivity (W √s/(m² K)) |
| --- | --- | --- | --- | --- |
| 100 | 0.398 | 0.926 | 0.430 | 610 |
| 300 | 0.204 | 1.11 | 0.184 | 480 |
| 600 | 0.162 | 1.13 | 0.143 | 430 |

#### Which phonons carry it

| Frequency (THz) | Particle conductivity at 300 K (mW/(m K)) |
| --- | --- |
| 0.00 to 0.48 | 52.8 |
| 0.48 to 0.96 | 33.1 |
| 0.96 to 1.44 | 12.1 |
| 1.44 to 1.91 | 4.4 |
| 1.91 to 2.39 | 2.0 |
| 2.39 to 2.87 | 0.9 |
| 2.87 to 3.35 | 0.1 |
| 3.35 to 3.83 | 0.0 |
| 3.83 to 4.31 | 0.1 |
| 4.31 to 4.78 | 0.0 |
| 4.78 to 5.26 | 0.0 |
| 5.26 to 5.74 | 6.7 |
| 5.74 to 6.22 | 0.8 |
| 6.22 to 6.70 | 0.0 |
| 6.70 to 7.18 | 0.0 |
| 7.18 to 7.65 | 0.0 |
| 7.65 to 8.13 | 0.7 |
| 8.13 to 8.61 | 0.1 |
| 8.61 to 9.09 | 0.0 |
| 9.09 to 9.57 | 0.2 |

| Mean free path up to (nm) | Share of the particle conductivity |
| --- | --- |
| 0.060 | 0.2% |
| 0.12 | 0.6% |
| 0.24 | 1.9% |
| 0.48 | 6.1% |
| 0.96 | 17.7% |
| 1.9 | 34.3% |
| 3.9 | 51.4% |
| 7.7 | 64.9% |
| 15 | 80.3% |
| 31 | 86.9% |

Walls a distance L apart add a rate of about v/L to each mode. This is the mean conductivity with them, taking the terms between branches as unchanged, beside that of an isotopically pure crystal.

| T (K) | Large crystal | L = 10 nm | L = 30 nm | L = 100 nm | L = 1,000 nm | No isotopes |
| --- | --- | --- | --- | --- | --- | --- |
| 100 | 0.398 | 0.215 | 0.278 | 0.335 | 0.388 | 0.400 |
| 300 | 0.204 | 0.165 | 0.183 | 0.195 | 0.203 | 0.205 |
| 600 | 0.162 | 0.148 | 0.155 | 0.160 | 0.162 | 0.162 |

#### Convergence

At 300 K, as means over directions in W/(m K):

| Run | Wave vectors | Range of the constants (Å) | As particles | Between branches | Total |
| --- | --- | --- | --- | --- | --- |
| Main | 330 | 7.04 | 0.114 | 0.090 | 0.204 |
| Coarser mesh | 128 | 7.04 | 0.108 | 0.092 | 0.201 |
| Coarser mesh and shorter range | 128 | 5.79 | 0.102 | 0.093 | 0.195 |

The bar below also uses the test against r²SCAN+rVV10 that was made for the thermal expansion, in which the potential's harmonic forces were 0.99 times DFT's, and its anharmonic ones 1.01 times.

The runs' differences give an error bar on the mean at 300 K. Where the finer mesh gives more, what a mesh misses is taken to go as its spacing. The particle part goes as the harmonic constants to the power 3.5, over the square of the cubic ones, and the coherence roughly as the root of the harmonic ones. Scaling each set to match DFT's forces gives the last two rows.

| Source | Arithmetic | Change (W/(m K)) |
| --- | --- | --- |
| Mesh, carried on to an endless one | (0.204 − 0.201)/(∛(330/128) − 1) | 0.008 |
| Range of the constants | 0.195 − 0.201 | −0.006 |
| The potential against DFT, in the particle part | 0.114 × (1.01²/0.99^3.5 − 1) | 0.006 |
| The potential against DFT, in the coherence | 0.090 × (1/√0.99 − 1) | 0.000 |

The root of the sum of their squares is 0.012 W/(m K).

A finite mesh misses the longest sound waves, and relaxation times treat collisions that keep the crystal momentum as if they resisted the flow. Both tend to make the value too low, and leaving out four-phonon scattering and defects makes it too high.

### The polymorph's values

| T (K) | Mean over directions (W/(m K)) | Share from coherence between branches | Spread among orderings |
| --- | --- | --- | --- |
| 100 | 0.179 | 51% | 0.085 |
| 200 | 0.147 | 69% | 0.041 |
| 300 | 0.138 | 77% | 0.026 |
| 600 | 0.135 | 88% | 0.010 |
| 900 | 0.142 | 93% | 0.0039 |

At 300 K the mean is 0.138 ± 0.009 W/(m K). That bar is the mean's alone, and covers the mesh and the range of the third-order constants, and the potential's difference from DFT. It doesn't cover the harmonic supercell's size, four-phonon scattering, the shift of frequencies with temperature or defects, which may matter more.

At 300 K ordering F2-6 conducts 0.117, 0.117 and 0.157 W/(m K) along its conventional axes a, b and c. Half of its particle part comes from mean free paths under 0.75 nm, and grains of 30 nm would bring the average over the orderings down to 0.134 W/(m K).

The error bar is the weighted mean of the orderings' own, which are 0.008 for ordering F2-6 and 0.012 for ordering F2-1. The formula for the coherence counts beating within one layer, chain or molecular unit as flow, even where no force joins that unit to the next. So it can overstate the conductivity across weak bonds, and with it the mean, which the bar doesn't cover. In ordering F2-6 the modes' widths at 300 K average 16% of their frequencies, counting none as over 100%, and modes wider than their frequency hold 2.0% of the heat capacity. The theory takes the widths to be small, so the value is far rougher than its bar. With the force constants interpolated between the supercell's own wave vectors, ordering F2-6 has imaginary modes down to 0.12i THz, which are left out of any sum that meets them. At q = (1/2, 1/2, 0) in the conventional cell's reciprocal axes, interpolation gives 0.11i THz, and a supercell that holds that wave vector gives 0.32 THz. So that mode is an artefact of the interpolation. In ordering F2-6 65% of the rms force at 300 K isn't harmonic, so its values at that temperature and above are rough. For Ag in ordering F2-6 53% of the rms force isn't harmonic at 100 K, so that element's motion is rough from there. In ordering F2-1 44% of the rms force at 300 K isn't harmonic, so its values at that temperature and above are rough. No separate long-range electric term is added to the phonons, so the splitting of longitudinal from transverse optical modes is missing at Γ and rough near it. The values are for a perfect crystal, and assume that the phase survives at each temperature.

The terms between branches here have Lorentzian lines, which overstate the pairs of modes that lie far apart in frequency. A rough test took the modes as damped oscillators instead, with 16 wave vectors, a small supercell and the widths found before. At 300 K it lowers the mean conductivity of ordering F2-6 by 12%, or 16% in the worst direction. So the values with Lorentzians are probably too high by about that much, which their bars don't cover.

## Inelastic neutron scattering of polymorph F2

The phonons here are calculated in the learned interatomic potential that was used for the structure search.

A neutron that creates a phonon loses that phonon's energy, so the scattering at each momentum transfer Q maps the spectrum. For one mode of angular frequency ω and eigenvector e, the strength is |Σ b·exp(−Q·U·Q/2)·(Q·e)/√m|²·(n + 1)·ħ/(2ω). Σ runs over the primitive cell's N atoms, b is the natural element's coherent scattering length in pymatgen's table, U the atom's mean square displacement, m its mass and n the mode's occupation. The dynamical matrix is taken at Q with the atoms' positions in its phases, so e already holds the phase factor through which the atoms interfere. S(Q, E) is the sum of the strengths in an energy bin, averaged over the directions of Q, and divided by N and by the bin's width. Modes under 0.1 THz are left out.

Polymorph F2 is an ensemble of orderings. This covers ordering F2-6 (P1, 40 atoms) and ordering F2-1 (Cm, 20 atoms), which stand for 87% and 13% of its weight at 300 K, each for itself and for any uncalculated orderings that are assigned to it.

### Ordering F2-6

The phonons are the learned potential's, from a supercell of 160 atoms. In each of 40 shells of Q, 0.25 1/Å thick, 100 vectors were drawn at random. The table gives S(Q, E) in thousandths of fm² per meV and atom, averaged over ranges of Q in 1/Å. Empty rows are skipped. Below the optical modes the scattering comes from few of the vectors, and is the least sure. Warming fills the low modes, but its thermal factor also weakens every one-phonon line, so the warm spectrum can lie under the cold one at high energies.

| Energy (meV) | 20 K, Q 0 to 2 | 20 K, Q 2 to 4 | 20 K, Q 4 to 6 | 20 K, Q 6 to 8 | 20 K, Q 8 to 10 | 300 K, Q 2 to 10 |
| --- | --- | --- | --- | --- | --- | --- |
| 0.0 to 1.0 | 6.7 | 47.3 | 224.6 | 284.1 | 424.4 | 501.4 |
| 1.0 to 2.1 | 13.1 | 103.2 | 280.6 | 475.6 | 632.3 | 623.5 |
| 2.1 to 3.1 | 22.1 | 169.0 | 462.4 | 782.7 | 1071.2 | 853.8 |
| 3.1 to 4.1 | 20.8 | 161.0 | 422.0 | 725.9 | 1033.5 | 661.6 |
| 4.1 to 5.2 | 14.6 | 115.1 | 290.4 | 491.9 | 738.5 | 391.5 |
| 5.2 to 6.2 | 8.4 | 65.1 | 167.1 | 284.0 | 411.8 | 193.5 |
| 6.2 to 7.2 | 4.2 | 35.5 | 89.7 | 151.3 | 220.6 | 96.2 |
| 7.2 to 8.3 | 3.0 | 30.4 | 69.8 | 123.4 | 183.1 | 74.4 |
| 8.3 to 9.3 | 1.3 | 10.3 | 24.2 | 43.8 | 60.0 | 21.5 |
| 9.3 to 10.3 | 1.4 | 11.5 | 26.4 | 50.1 | 71.2 | 23.3 |
| 10.3 to 11.4 | 0.7 | 3.9 | 9.5 | 14.8 | 23.8 | 5.7 |
| 11.4 to 12.4 | 3.8 | 21.2 | 52.2 | 96.4 | 132.4 | 33.2 |
| 12.4 to 13.4 | 1.4 | 6.6 | 15.5 | 27.7 | 38.1 | 8.1 |
| 13.4 to 14.5 | 0.6 | 2.9 | 6.7 | 12.4 | 17.2 | 3.9 |
| 14.5 to 15.5 | 1.3 | 6.1 | 15.0 | 26.2 | 38.4 | 7.5 |
| 15.5 to 16.5 | 1.0 | 4.3 | 9.9 | 18.7 | 28.3 | 5.2 |
| 16.5 to 17.6 | 1.1 | 8.6 | 19.1 | 35.8 | 52.3 | 11.6 |
| 18.6 to 19.6 | 1.1 | 6.7 | 18.5 | 32.1 | 48.1 | 9.7 |
| 21.7 to 22.8 | 1.3 | 5.6 | 14.3 | 26.1 | 40.9 | 7.7 |
| 22.8 to 23.8 | 0.9 | 3.8 | 9.1 | 17.0 | 23.3 | 5.0 |
| 23.8 to 24.8 | 1.0 | 4.2 | 10.9 | 20.5 | 29.8 | 5.7 |
| 24.8 to 25.9 | 1.5 | 5.6 | 14.3 | 30.3 | 45.2 | 6.7 |
| 27.9 to 29.0 | 0.3 | 2.3 | 5.6 | 7.5 | 9.0 | 1.7 |
| 30.0 to 31.0 | 0.1 | 0.5 | 1.2 | 1.8 | 2.1 | 0.4 |
| 31.0 to 32.1 | 0.5 | 3.8 | 8.5 | 13.2 | 14.9 | 2.7 |
| 32.1 to 33.1 | 0.3 | 1.6 | 3.8 | 6.1 | 6.5 | 1.1 |
| 33.1 to 34.1 | 0.0 | 0.4 | 0.9 | 1.2 | 1.2 | 0.3 |
| 34.1 to 35.2 | 0.4 | 2.8 | 6.8 | 9.6 | 10.6 | 2.3 |
| 35.2 to 36.2 | 0.5 | 3.5 | 7.3 | 10.7 | 12.7 | 2.6 |
| 37.2 to 38.3 | 0.5 | 3.5 | 8.0 | 11.7 | 13.8 | 2.5 |
| 38.3 to 39.3 | 0.5 | 3.9 | 9.1 | 13.0 | 15.1 | 2.8 |
| 39.3 to 40.3 | 0.3 | 1.7 | 4.2 | 6.4 | 6.8 | 1.3 |

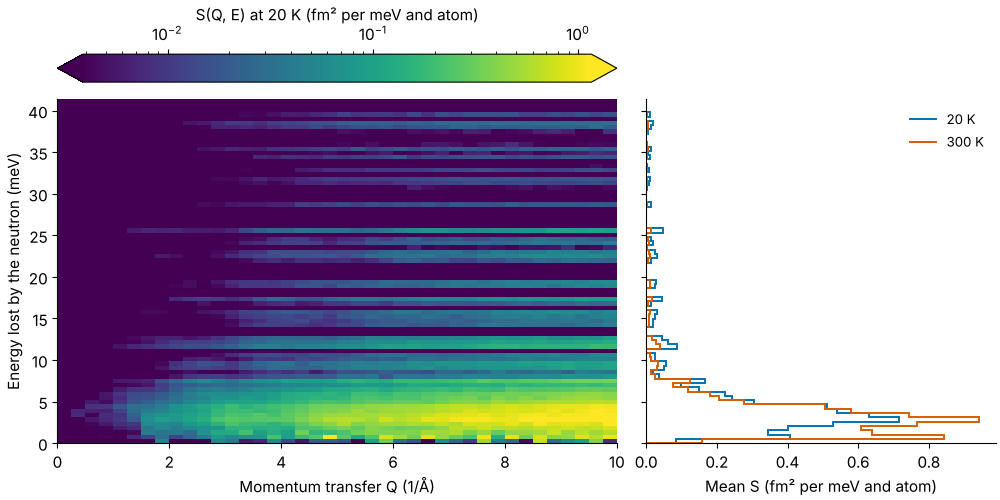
The coherent one-phonon scattering by a powder of ordering F2-6 at 20 K (left, on a logarithmic scale), and its mean over Q from 2 to 10 1/Å at two temperatures (right). The speckle comes from sampling 100 vectors in each shell of Q.

These are the peaks of the mean spectrum at 20 K. A peak is a bin, 0.52 meV wide, that stands over three combined standard errors above the dip between it and any higher one. The search starts after the first bin that lies wholly above 0.1 THz, and at most the ten highest are listed.

| Energy (meV) | THz | S (fm² per meV and atom) | Standard error of S over ten batches of directions |
| --- | --- | --- | --- |
| 2.8 | 0.69 | 0.7143 | ±0.0111 |
| 7.5 | 1.81 | 0.1672 | ±0.0026 |
| 9.6 | 2.31 | 0.0561 | ±0.0011 |
| 10.6 | 2.56 | 0.0260 | ±0.0006 |
| 11.6 | 2.81 | 0.0883 | ±0.0012 |
| 15.8 | 3.81 | 0.0306 | ±0.0008 |
| 17.3 | 4.19 | 0.0435 | ±0.0007 |
| 19.4 | 4.69 | 0.0269 | ±0.0005 |
| 22.5 | 5.44 | 0.0299 | ±0.0007 |
| 25.6 | 6.19 | 0.0477 | ±0.0008 |

### Ordering F2-1

The phonons are the learned potential's, from a supercell of 160 atoms. In each of 40 shells of Q, 0.25 1/Å thick, 100 vectors were drawn at random. The table gives S(Q, E) in thousandths of fm² per meV and atom, averaged over ranges of Q in 1/Å. Empty rows are skipped. Below the optical modes the scattering comes from few of the vectors, and is the least sure. Warming fills the low modes, but its thermal factor also weakens every one-phonon line, so the warm spectrum can lie under the cold one at high energies.

| Energy (meV) | 20 K, Q 0 to 2 | 20 K, Q 2 to 4 | 20 K, Q 4 to 6 | 20 K, Q 6 to 8 | 20 K, Q 8 to 10 | 300 K, Q 2 to 10 |
| --- | --- | --- | --- | --- | --- | --- |
| 0.0 to 1.0 | 3.1 | 48.8 | 59.3 | 203.3 | 295.7 | 338.9 |
| 1.0 to 2.1 | 9.2 | 95.3 | 199.8 | 320.3 | 458.5 | 566.8 |
| 2.1 to 3.1 | 23.1 | 171.6 | 437.2 | 742.0 | 1085.5 | 942.5 |
| 3.1 to 4.1 | 20.6 | 158.7 | 440.8 | 742.2 | 1087.9 | 757.7 |
| 4.1 to 5.1 | 15.2 | 111.3 | 294.8 | 515.0 | 739.6 | 438.0 |
| 5.1 to 6.2 | 8.7 | 67.2 | 171.2 | 322.0 | 453.8 | 227.5 |
| 6.2 to 7.2 | 4.3 | 39.6 | 96.7 | 170.3 | 241.9 | 115.6 |
| 7.2 to 8.2 | 3.1 | 30.1 | 75.7 | 128.5 | 185.3 | 83.7 |
| 8.2 to 9.3 | 1.6 | 11.5 | 29.4 | 57.4 | 77.7 | 28.6 |
| 9.3 to 10.3 | 1.5 | 11.7 | 29.3 | 51.6 | 79.2 | 26.9 |
| 10.3 to 11.3 | 1.9 | 10.2 | 26.8 | 46.7 | 69.2 | 19.7 |
| 11.3 to 12.3 | 2.5 | 14.3 | 34.0 | 62.6 | 88.5 | 24.8 |
| 12.3 to 13.4 | 0.8 | 4.0 | 10.9 | 20.3 | 29.6 | 7.8 |
| 13.4 to 14.4 | 1.2 | 5.7 | 14.0 | 23.5 | 35.9 | 9.2 |
| 14.4 to 15.4 | 1.2 | 5.6 | 13.5 | 23.9 | 36.2 | 8.2 |
| 15.4 to 16.5 | 1.2 | 5.5 | 12.8 | 23.1 | 35.3 | 7.7 |
| 16.5 to 17.5 | 1.1 | 8.3 | 20.7 | 36.8 | 54.4 | 13.5 |
| 18.5 to 19.5 | 1.1 | 7.1 | 18.5 | 31.3 | 48.8 | 11.0 |
| 21.6 to 22.6 | 1.1 | 4.7 | 11.5 | 23.2 | 32.8 | 7.2 |
| 22.6 to 23.7 | 1.1 | 4.8 | 11.9 | 22.8 | 33.1 | 7.4 |
| 23.7 to 24.7 | 1.1 | 4.3 | 10.8 | 19.2 | 31.2 | 6.2 |
| 24.7 to 25.7 | 1.6 | 5.9 | 15.0 | 30.1 | 44.5 | 7.7 |
| 27.8 to 28.8 | 0.7 | 4.8 | 11.9 | 16.2 | 17.7 | 3.8 |
| 30.9 to 31.9 | 0.1 | 1.4 | 2.4 | 3.1 | 4.3 | 0.8 |
| 31.9 to 32.9 | 0.2 | 1.4 | 2.7 | 4.8 | 4.8 | 1.0 |
| 32.9 to 33.9 | 0.3 | 1.7 | 4.1 | 7.0 | 6.2 | 1.3 |
| 33.9 to 35.0 | 0.5 | 4.0 | 9.5 | 13.0 | 15.1 | 3.4 |
| 37.0 to 38.1 | 0.7 | 4.9 | 11.2 | 17.7 | 21.4 | 3.9 |
| 38.1 to 39.1 | 0.4 | 2.6 | 6.2 | 9.2 | 10.6 | 2.1 |
| 39.1 to 40.1 | 0.5 | 3.7 | 8.2 | 11.2 | 13.5 | 2.6 |

These are the peaks of the mean spectrum at 20 K. A peak is a bin, 0.51 meV wide, that stands over three combined standard errors above the dip between it and any higher one. The search starts after the first bin that lies wholly above 0.1 THz, and at most the ten highest are listed.

| Energy (meV) | THz | S (fm² per meV and atom) | Standard error of S over ten batches of directions |
| --- | --- | --- | --- |
| 2.8 | 0.68 | 0.7038 | ±0.0111 |
| 7.5 | 1.80 | 0.1458 | ±0.0029 |
| 9.5 | 2.30 | 0.0609 | ±0.0015 |
| 10.5 | 2.55 | 0.0497 | ±0.0013 |
| 12.1 | 2.92 | 0.0952 | ±0.0015 |
| 14.1 | 3.42 | 0.0395 | ±0.0011 |
| 15.7 | 3.79 | 0.0383 | ±0.0007 |
| 17.2 | 4.17 | 0.0600 | ±0.0008 |
| 19.3 | 4.66 | 0.0520 | ±0.0012 |
| 25.5 | 6.16 | 0.0478 | ±0.0013 |

### Limits

As a test, six supercells were drawn from the harmonic phonons' own distribution of displacements, with zero-point motion. This is the rms force that the harmonic constants miss in them, as a share of the whole, at the first of 100, 300 and 600 K where it passes 40%. A large share need not shift an element's mean frequency much.

| T (K) | All atoms of ordering F2-6 | Li | Ag | In | I | Au |
| --- | --- | --- | --- | --- | --- | --- |
| 100 | 27% | 28% | 53% | 18% | 23% | 32% |
| 300 | 65% | 44% | 92% | 28% | 38% | 84% |

| T (K) | All atoms of ordering F2-1 | Li | Ag | In | I | Au |
| --- | --- | --- | --- | --- | --- | --- |
| 300 | 44% | 38% | 68% | 29% | 37% | 61% |

The bars cover the sampling alone. Incoherent scattering, absorption, scattering by several phonons and the modes' widths are left out, as is which Q and E an instrument can reach. With the force constants interpolated between the supercell's own wave vectors, ordering F2-6 has imaginary modes down to 0.12i THz, which are left out of any sum that meets them. At q = (1/2, 1/2, 0) in the conventional cell's reciprocal axes, interpolation gives 0.11i THz, and a supercell that holds that wave vector gives 0.32 THz. So that mode is an artefact of the interpolation. In ordering F2-6 65% of the rms force at 300 K isn't harmonic, so its values at that temperature and above are rough. For Ag in ordering F2-6 53% of the rms force isn't harmonic at 100 K, so that element's motion is rough from there. In ordering F2-1 44% of the rms force at 300 K isn't harmonic, so its values at that temperature and above are rough. No separate long-range electric term is added to the phonons, so the splitting of longitudinal from transverse optical modes is missing at Γ and rough near it. Neutrons are strongly absorbed by natural In, and that absorption is left out.

## Powder patterns and thermal motion of polymorph F2

DFT here is VASP in r²SCAN+rVV10.

The phonons here are calculated in the learned interatomic potential that was used for the structure search.

A powder pattern is how a laboratory would recognise the phase. The lines' places follow from the cell by Bragg's law, λ = 2d sin θ, and their strengths from the structure factor F = Σ f·exp(−2π² g·U·g)·exp(2πi g·r), summed over the atoms. Here g is the reciprocal vector of length 1/d, r an atom's place, U its tensor of mean square displacements, and f its scattering strength. For X-rays f starts at the atomic number and falls with sin θ/λ, and for neutrons it's a fixed length, which doesn't grow with the atomic number. Both come from standard tables for neutral, natural atoms. The wavelength is set to λ = 1.5406 Å (copper Kα₁) throughout.

Polymorph F2 is an ensemble of orderings. Patterns were simulated for ordering F2-6 (P1, 40 atoms) and ordering F2-1 (Cm, 20 atoms), which stand for 87% and 13% of its weight at 300 K, each for itself and for any uncalculated orderings that are assigned to it. The drawn pattern is their sum with those weights. Each is a periodic ordering, so disorder within a crystal isn't included.

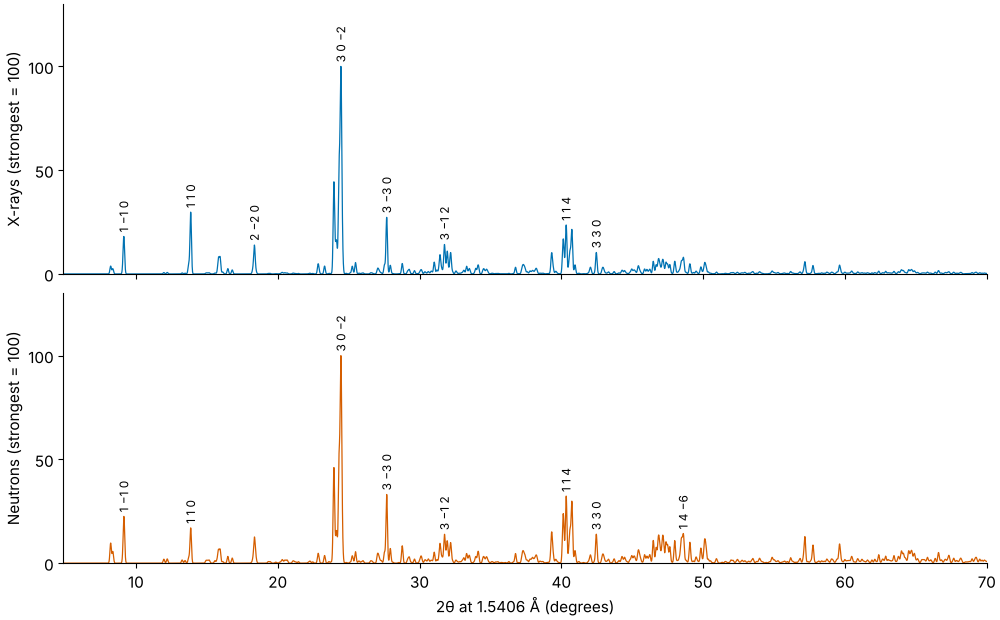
The calculated powder pattern of ordering F2-6 and ordering F2-1, added by their weights as separate crystallites, for X-rays (top) and neutrons (bottom). Lines are given a full width of 0.12°, and some strong peaks are labelled, in the conventional cell of ordering F2-6, by the reflection that adds the most at their top.

### Ordering F2-6

DFT's static cell, in P1, has a = 11.892, b = 11.981 and c = 12.095 Å, with α = 105.0°, β = 103.7° and γ = 107.6°. The thermal strain comes from the learned potential's phonons in twelve strained cells. To first order it is the elastic compliance times Σ E·γ/V, where E is a mode's energy with its zero-point part, γ its Grüneisen tensor and V the volume. At 300 K that gives 0.04%, 0.53% and 2.50% along a, b and c. The cell then has a = 11.896, b = 12.046 and c = 12.399 Å, with α = 104.0°, β = 105.4° and γ = 107.6°, which is 2.6% larger in volume. The fractional coordinates are left as DFT's.

#### Thermal motion

An atom of mass m has U = Σ E·e·e*/(m·ω²), averaged over the mesh's wave vectors and summed over the branches, where E is a mode's energy with its zero-point part and e the atom's part of its eigenvector. These come from the learned potential's harmonic phonons, on a mesh of 8×8×8. A finite mesh misses a little of the longest waves' motion. At 300 K the distinct sites have the following, in Å², with B = 8π²U for the mean.

| Element and Wyckoff letter | x | y | z | Least U | Middle | Greatest | Mean U | B |
| --- | --- | --- | --- | --- | --- | --- | --- | --- |
| Li a | 0.0890 | 0.9128 | 0.5021 | 0.0427 | 0.0486 | 0.0587 | 0.0500 | 3.95 |
| Li a | 0.5853 | 0.4091 | 0.5014 | 0.0444 | 0.0498 | 0.0613 | 0.0518 | 4.09 |
| Li a | 0.4050 | 0.5866 | 0.0016 | 0.0428 | 0.0478 | 0.0597 | 0.0501 | 3.96 |
| Li a | 0.5806 | 0.4035 | 0.9965 | 0.0430 | 0.0486 | 0.0660 | 0.0525 | 4.15 |
| Ag a | 0.9294 | 0.0941 | 0.4830 | 0.0403 | 0.0542 | 0.0926 | 0.0624 | 4.92 |
| Ag a | 0.4027 | 0.5751 | 0.4728 | 0.0430 | 0.0556 | 0.1302 | 0.0763 | 6.02 |
| Ag a | 0.0860 | 0.9349 | 0.9896 | 0.0422 | 0.0497 | 0.0862 | 0.0594 | 4.69 |
| Ag a | 0.9293 | 0.0882 | 0.9882 | 0.0401 | 0.0519 | 0.0689 | 0.0536 | 4.23 |
| In a | 0.7528 | 0.2516 | 0.2490 | 0.0294 | 0.0343 | 0.0374 | 0.0337 | 2.66 |
| In a | 0.2471 | 0.7568 | 0.2467 | 0.0297 | 0.0342 | 0.0383 | 0.0340 | 2.69 |
| In a | 0.7509 | 0.2468 | 0.7460 | 0.0304 | 0.0324 | 0.0387 | 0.0339 | 2.67 |
| In a | 0.2533 | 0.7510 | 0.7503 | 0.0305 | 0.0334 | 0.0431 | 0.0357 | 2.82 |
| I a | 0.1419 | 0.1370 | 0.6883 | 0.0317 | 0.0343 | 0.0465 | 0.0375 | 2.96 |
| I a | 0.8321 | 0.8332 | 0.8151 | 0.0301 | 0.0369 | 0.0453 | 0.0374 | 2.95 |
| I a | 0.6557 | 0.6402 | 0.4699 | 0.0343 | 0.0404 | 0.0553 | 0.0433 | 3.42 |
| I a | 0.3506 | 0.3570 | 0.0364 | 0.0332 | 0.0400 | 0.0541 | 0.0424 | 3.35 |
| I a | 0.9682 | 0.3186 | 0.4410 | 0.0321 | 0.0393 | 0.0508 | 0.0407 | 3.22 |
| I a | 0.7118 | 0.0372 | 0.0665 | 0.0308 | 0.0415 | 0.0575 | 0.0433 | 3.42 |
| I a | 0.5382 | 0.1984 | 0.3078 | 0.0317 | 0.0382 | 0.0602 | 0.0433 | 3.42 |
| I a | 0.7952 | 0.4607 | 0.1861 | 0.0322 | 0.0385 | 0.0535 | 0.0414 | 3.27 |
| I a | 0.4659 | 0.7993 | 0.1966 | 0.0318 | 0.0379 | 0.0600 | 0.0432 | 3.41 |
| I a | 0.1824 | 0.5385 | 0.2958 | 0.0311 | 0.0443 | 0.0536 | 0.0430 | 3.40 |
| I a | 0.3026 | 0.9668 | 0.4418 | 0.0302 | 0.0391 | 0.0561 | 0.0418 | 3.30 |
| I a | 0.0397 | 0.7136 | 0.0584 | 0.0333 | 0.0443 | 0.0522 | 0.0433 | 3.42 |
| I a | 0.1511 | 0.1593 | 0.1953 | 0.0316 | 0.0399 | 0.0503 | 0.0406 | 3.21 |
| I a | 0.8577 | 0.8408 | 0.3214 | 0.0335 | 0.0416 | 0.0517 | 0.0422 | 3.34 |
| I a | 0.6388 | 0.6385 | 0.9741 | 0.0342 | 0.0354 | 0.0523 | 0.0406 | 3.21 |
| I a | 0.3530 | 0.3521 | 0.5358 | 0.0349 | 0.0375 | 0.0472 | 0.0399 | 3.15 |
| I a | 0.9660 | 0.3096 | 0.9363 | 0.0306 | 0.0388 | 0.0517 | 0.0403 | 3.19 |
| I a | 0.7101 | 0.0364 | 0.5593 | 0.0307 | 0.0498 | 0.0577 | 0.0461 | 3.64 |
| I a | 0.5372 | 0.1919 | 0.8062 | 0.0312 | 0.0409 | 0.0587 | 0.0436 | 3.44 |
| I a | 0.7960 | 0.4617 | 0.6930 | 0.0305 | 0.0402 | 0.0547 | 0.0418 | 3.30 |
| I a | 0.4624 | 0.7931 | 0.6837 | 0.0304 | 0.0510 | 0.0690 | 0.0501 | 3.96 |
| I a | 0.1984 | 0.5379 | 0.8071 | 0.0317 | 0.0378 | 0.0553 | 0.0416 | 3.28 |
| I a | 0.3132 | 0.9667 | 0.9424 | 0.0327 | 0.0455 | 0.0549 | 0.0444 | 3.51 |
| I a | 0.0383 | 0.7053 | 0.5692 | 0.0317 | 0.0379 | 0.0533 | 0.0409 | 3.23 |
| Au a | 0.4921 | 0.4984 | 0.2576 | 0.0365 | 0.0462 | 0.0607 | 0.0478 | 3.77 |
| Au a | 0.9954 | 0.9939 | 0.7670 | 0.0347 | 0.0410 | 0.0449 | 0.0402 | 3.17 |
| Au a | 0.4964 | 0.4959 | 0.7546 | 0.0357 | 0.0439 | 0.0495 | 0.0430 | 3.40 |
| Au a | 0.0035 | 0.0092 | 0.2664 | 0.0377 | 0.0433 | 0.0537 | 0.0449 | 3.54 |

| T (K) | Mean U of Li | Mean U of Ag | Mean U of In | Mean U of I | Mean U of Au |
| --- | --- | --- | --- | --- | --- |
| 0 | 0.0107 | 0.0037 | 0.0023 | 0.0028 | 0.0025 |
| 100 | 0.0211 | 0.0213 | 0.0117 | 0.0143 | 0.0148 |
| 200 | 0.0356 | 0.0420 | 0.0230 | 0.0282 | 0.0294 |
| 300 | 0.0511 | 0.0629 | 0.0343 | 0.0422 | 0.0440 |
| 400 | 0.0671 | 0.0838 | 0.0457 | 0.0562 | 0.0586 |
| 600 | 0.0995 | 0.1256 | 0.0685 | 0.0843 | 0.0879 |
| 900 | 0.1484 | 0.1884 | 0.1026 | 0.1263 | 0.1318 |

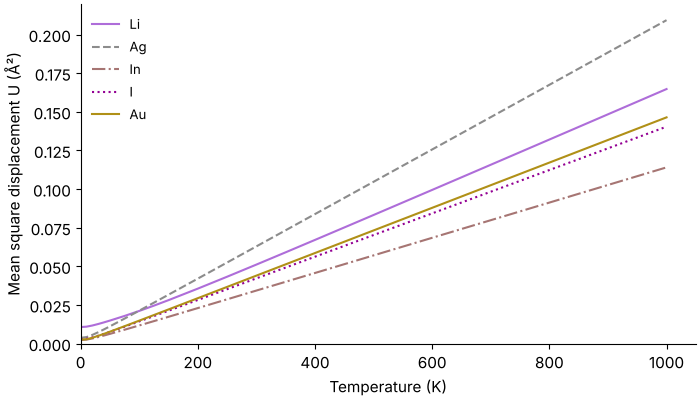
The harmonic mean square displacement along one direction in ordering F2-6, averaged over directions and over each element's atoms. What remains at 0 K is zero-point motion.

#### The strongest X-ray line, worked through

For 3 0 −2, d = 3.6376 Å, so 2θ = 24.45° and sin θ/λ = 0.1375 per Å. Each element's sum is over its atoms in the calculated cell of 40, and holds their phases and thermal factors.

| Element | f (electrons) | Sum, real part | Imaginary part |
| --- | --- | --- | --- |
| Li | 1.96 | 0.157 | −0.024 |
| Ag | 41.89 | 0.497 | 0.143 |
| In | 43.35 | 0.084 | 0.001 |
| I | 46.58 | 21.820 | −0.126 |
| Au | 72.40 | 0.000 | 0.069 |

Adding f times each sum gives |F| = 1041.1 electrons. The line's strength is |F|² times the number of equivalent reflections, 2, times the Lorentz and polarisation factor (1 + cos²2θ)/(sin²θ·cos θ) = 41.7. Neutrons have the same form without the factor 1 + cos²2θ.

#### Lines

From 2θ = 3.1° to 70°, 307 distinct reflections reach 1% of the strongest for X-rays or for neutrons. These are the 150 strongest. Reflections that overlap are listed apart.

| h k l | d (Å) | 2θ (°) | Equivalents | X-ray F (electrons) | X-ray strength (strongest = 100) | Neutron F (fm) | Neutron strength (strongest = 100) |
| --- | --- | --- | --- | --- | --- | --- | --- |
| 0 1 0 | 10.7497 | 8.22 | 2 | 62.2 | 3.3 | 11.9 | 8.7 |
| 1 0 0 | 10.5499 | 8.37 | 2 | 83.4 | 5.7 | 14.4 | 12.2 |
| 1 −1 0 | 9.6585 | 9.15 | 2 | 211.4 | 30.8 | 24.9 | 30.7 |
| 1 0 −1 | 9.6387 | 9.17 | 2 | 77.3 | 4.1 | 13.5 | 9.0 |
| 0 1 −1 | 9.6229 | 9.18 | 2 | 82.9 | 4.7 | 14.2 | 9.9 |
| −1 1 1 | 7.3851 | 11.97 | 2 | 61.5 | 1.5 | 12.0 | 4.2 |
| 1 −1 1 | 7.2419 | 12.21 | 2 | 65.4 | 1.6 | 12.7 | 4.5 |
| 0 1 1 | 6.6709 | 13.26 | 2 | 59.6 | 1.2 | 11.9 | 3.4 |
| 1 1 0 | 6.3813 | 13.87 | 2 | 477.4 | 67.7 | 41.6 | 37.5 |
| 2 0 −1 | 5.6330 | 15.72 | 2 | 66.1 | 1.0 | 12.9 | 2.8 |
| 0 0 2 | 5.5966 | 15.82 | 2 | 273.1 | 16.9 | 28.1 | 13.2 |
| 1 1 −2 | 5.5550 | 15.94 | 2 | 261.4 | 15.3 | 27.2 | 12.2 |
| 0 2 0 | 5.3749 | 16.48 | 2 | 150.4 | 4.7 | 19.9 | 6.1 |
| 2 0 0 | 5.2750 | 16.79 | 2 | 148.3 | 4.4 | 19.1 | 5.4 |
| 2 −2 0 | 4.8292 | 18.36 | 2 | 421.0 | 29.7 | 44.6 | 24.9 |
| 0 2 −2 | 4.8115 | 18.43 | 2 | 110.2 | 2.0 | 17.5 | 3.8 |
| 1 −1 2 | 4.8013 | 18.46 | 2 | 110.0 | 2.0 | 17.5 | 3.8 |
| 1 −3 0 | 3.8892 | 22.85 | 2 | 302.4 | 9.7 | 33.6 | 9.2 |
| 3 −1 0 | 3.8136 | 23.31 | 2 | 291.3 | 8.7 | 32.2 | 8.2 |
| −1 2 2 | 3.7106 | 23.96 | 2 | 1013.8 | 98.9 | 115.2 | 98.8 |
| −2 2 2 | 3.6926 | 24.08 | 2 | 464.2 | 20.5 | 43.8 | 14.1 |
| 0 3 −2 | 3.6565 | 24.32 | 2 | 1012.3 | 95.6 | 113.9 | 93.8 |
| −3 1 2 | 3.6480 | 24.38 | 2 | 427.4 | 17.0 | 40.1 | 11.6 |
| 1 −3 2 | 3.6411 | 24.43 | 2 | 447.6 | 18.5 | 44.3 | 14.1 |
| 3 0 −2 | 3.6376 | 24.45 | 2 | 1041.1 | 100.0 | 118.2 | 100.0 |
| 2 −1 2 | 3.6317 | 24.49 | 2 | 983.3 | 88.9 | 111.3 | 88.3 |
| 2 −2 2 | 3.6210 | 24.57 | 2 | 481.0 | 21.1 | 48.4 | 16.6 |
| 1 1 2 | 3.5232 | 25.26 | 2 | 307.1 | 8.1 | 33.3 | 7.5 |
| 2 2 −2 | 3.4922 | 25.49 | 2 | 355.2 | 10.7 | 39.4 | 10.3 |
| 1 3 −2 | 3.2946 | 27.04 | 2 | 252.0 | 4.7 | 35.2 | 7.3 |
| 2 0 2 | 3.2849 | 27.12 | 2 | 178.3 | 2.4 | 26.4 | 4.1 |
| 3 −3 0 | 3.2195 | 27.69 | 2 | 926.8 | 61.0 | 112.3 | 71.2 |
| 2 2 0 | 3.1907 | 27.94 | 2 | 362.5 | 9.1 | 51.5 | 14.7 |
| 1 1 −4 | 3.0993 | 28.78 | 2 | 415.7 | 11.3 | 58.5 | 17.9 |
| 1 3 0 | 3.0482 | 29.28 | 2 | 273.7 | 4.7 | 34.9 | 6.2 |
| 3 1 0 | 3.0114 | 29.64 | 2 | 242.6 | 3.6 | 29.0 | 4.2 |
| 2 1 −4 | 2.9726 | 30.04 | 2 | 166.4 | 1.7 | 24.5 | 2.9 |
| 1 2 −4 | 2.9664 | 30.10 | 2 | 174.4 | 1.8 | 25.3 | 3.1 |
| 2 0 −4 | 2.9614 | 30.15 | 2 | 204.9 | 2.5 | 25.4 | 3.1 |
| 0 2 −4 | 2.9408 | 30.37 | 2 | 195.7 | 2.2 | 25.1 | 3.0 |
| −1 3 2 | 2.8790 | 31.04 | 2 | 481.1 | 12.9 | 49.4 | 11.1 |
| 0 4 −2 | 2.8433 | 31.44 | 2 | 590.7 | 18.9 | 63.1 | 17.7 |
| 1 2 2 | 2.8272 | 31.62 | 2 | 197.0 | 2.1 | 28.4 | 3.5 |
| 4 0 −2 | 2.8165 | 31.74 | 2 | 499.1 | 13.2 | 52.2 | 11.9 |
| 3 −1 2 | 2.8146 | 31.77 | 2 | 565.6 | 16.9 | 60.7 | 16.0 |
| 2 1 2 | 2.8079 | 31.85 | 2 | 217.9 | 2.5 | 31.8 | 4.4 |
| 0 0 4 | 2.7983 | 31.96 | 2 | 664.1 | 23.0 | 70.7 | 21.5 |
| 2 2 −4 | 2.7775 | 32.20 | 2 | 615.0 | 19.4 | 64.8 | 17.8 |
| −1 1 4 | 2.7021 | 33.13 | 2 | 278.5 | 3.7 | 35.5 | 5.1 |
| 0 4 0 | 2.6874 | 33.31 | 2 | 362.9 | 6.3 | 43.0 | 7.4 |
| 3 1 −4 | 2.6707 | 33.53 | 2 | 234.4 | 2.6 | 29.8 | 3.5 |
| 4 0 0 | 2.6375 | 33.96 | 2 | 357.6 | 5.9 | 41.6 | 6.7 |
| 0 3 2 | 2.6277 | 34.09 | 2 | 297.7 | 4.0 | 35.4 | 4.8 |
| −3 1 4 | 2.6227 | 34.16 | 2 | 361.0 | 5.9 | 44.1 | 7.4 |
| 1 4 −2 | 2.5998 | 34.47 | 2 | 261.0 | 3.0 | 33.3 | 4.2 |
| 1 −3 4 | 2.5942 | 34.55 | 2 | 277.9 | 3.4 | 31.3 | 3.6 |
| 3 0 2 | 2.5820 | 34.72 | 2 | 312.8 | 4.3 | 39.2 | 5.7 |
| 4 1 −2 | 2.5758 | 34.80 | 2 | 237.9 | 2.5 | 28.9 | 3.1 |
| −2 2 4 | 2.4423 | 36.77 | 2 | 428.2 | 7.1 | 53.4 | 9.5 |
| 4 0 −4 | 2.4097 | 37.29 | 2 | 392.8 | 5.8 | 49.7 | 8.0 |
| 0 4 −4 | 2.4057 | 37.35 | 2 | 323.4 | 3.9 | 36.7 | 4.4 |
| 2 −2 4 | 2.4007 | 37.43 | 2 | 367.8 | 5.0 | 42.4 | 5.8 |
| 1 −5 2 | 2.3789 | 37.79 | 2 | 266.4 | 2.6 | 31.1 | 3.1 |
| 2 2 2 | 2.3682 | 37.96 | 2 | 267.6 | 2.6 | 31.5 | 3.1 |
| 3 3 −2 | 2.3524 | 38.23 | 2 | 300.5 | 3.2 | 37.7 | 4.4 |
| 1 −5 0 | 2.2897 | 39.32 | 2 | 804.1 | 21.4 | 99.5 | 29.2 |
| −4 2 4 | 2.2463 | 40.11 | 2 | 837.2 | 22.2 | 103.8 | 30.6 |
| 5 −1 0 | 2.2435 | 40.16 | 2 | 796.3 | 20.1 | 99.1 | 27.8 |
| 1 1 4 | 2.2337 | 40.34 | 2 | 1193.9 | 44.6 | 145.1 | 59.1 |
| −4 4 2 | 2.2332 | 40.35 | 2 | 415.6 | 5.4 | 49.6 | 6.9 |
| 2 −4 4 | 2.2195 | 40.61 | 2 | 780.3 | 18.8 | 97.4 | 26.3 |
| −5 3 2 | 2.2160 | 40.68 | 2 | 427.6 | 5.6 | 51.0 | 7.2 |
| 3 −5 2 | 2.2129 | 40.74 | 2 | 363.6 | 4.0 | 44.5 | 5.5 |
| 3 3 −4 | 2.2127 | 40.75 | 2 | 1152.4 | 40.7 | 140.0 | 54.1 |
| 4 −4 2 | 2.2013 | 40.97 | 2 | 348.9 | 3.7 | 42.1 | 4.9 |
| 0 4 2 | 2.1463 | 42.06 | 2 | 382.7 | 4.2 | 42.2 | 4.7 |
| 3 3 0 | 2.1271 | 42.46 | 2 | 803.2 | 18.0 | 96.5 | 23.9 |
| 1 5 −2 | 2.1268 | 42.47 | 2 | 400.7 | 4.5 | 44.8 | 5.1 |
| 4 0 2 | 2.1068 | 42.89 | 2 | 401.5 | 4.4 | 45.5 | 5.2 |
| 5 1 −2 | 2.1031 | 42.97 | 2 | 378.8 | 3.9 | 42.7 | 4.6 |
| 2 4 0 | 2.0863 | 43.34 | 2 | 255.7 | 1.7 | 34.1 | 2.9 |
| 4 2 0 | 2.0685 | 43.73 | 2 | 277.6 | 2.0 | 37.0 | 3.3 |
| −1 3 4 | 2.0453 | 44.25 | 2 | 277.5 | 2.0 | 36.7 | 3.2 |
| 1 1 −6 | 2.0427 | 44.31 | 2 | 322.9 | 2.6 | 42.5 | 4.3 |
| 2 2 −6 | 2.0366 | 44.45 | 2 | 364.1 | 3.3 | 48.5 | 5.6 |
| −3 5 2 | 2.0142 | 44.97 | 2 | 402.6 | 4.0 | 51.4 | 6.1 |
| 5 1 −4 | 2.0073 | 45.13 | 2 | 293.1 | 2.1 | 40.4 | 3.8 |
| 2 −6 2 | 1.9954 | 45.42 | 2 | 494.9 | 5.9 | 60.9 | 8.5 |
| 0 2 −6 | 1.9924 | 45.49 | 2 | 230.2 | 1.3 | 35.4 | 2.9 |
| 1 3 −6 | 1.9893 | 45.56 | 2 | 283.0 | 1.9 | 42.6 | 4.1 |
| −6 2 2 | 1.9769 | 45.87 | 2 | 453.7 | 4.8 | 57.7 | 7.5 |
| 5 −3 2 | 1.9701 | 46.03 | 2 | 436.7 | 4.4 | 53.0 | 6.3 |
| 1 5 0 | 1.9615 | 46.25 | 2 | 417.8 | 4.0 | 53.5 | 6.3 |
| −4 5 2 | 1.9522 | 46.48 | 2 | 738.8 | 12.4 | 99.0 | 21.5 |
| 2 −6 0 | 1.9446 | 46.67 | 2 | 345.2 | 2.7 | 40.7 | 3.6 |
| 1 4 2 | 1.9384 | 46.83 | 2 | 629.8 | 8.9 | 84.0 | 15.3 |
| 3 −6 2 | 1.9354 | 46.91 | 2 | 647.9 | 9.4 | 89.1 | 17.1 |
| 5 1 0 | 1.9322 | 46.99 | 2 | 419.4 | 3.9 | 54.6 | 6.4 |
| −6 3 2 | 1.9270 | 47.12 | 2 | 655.9 | 9.5 | 89.6 | 17.2 |
| 2 5 −2 | 1.9237 | 47.21 | 2 | 623.0 | 8.5 | 86.2 | 15.9 |
| 5 −4 2 | 1.9175 | 47.37 | 2 | 713.7 | 11.1 | 97.1 | 20.0 |
| 4 1 2 | 1.9128 | 47.49 | 2 | 644.5 | 9.0 | 88.9 | 16.7 |
| 5 2 −2 | 1.9070 | 47.65 | 2 | 595.7 | 7.6 | 80.4 | 13.6 |
| 6 −2 0 | 1.9068 | 47.65 | 2 | 332.6 | 2.4 | 40.2 | 3.4 |
| −2 1 6 | 1.8943 | 47.99 | 2 | 685.8 | 10.0 | 93.2 | 18.0 |
| 3 −5 4 | 1.8938 | 48.00 | 2 | 365.4 | 2.8 | 45.9 | 4.4 |
| −3 1 6 | 1.8916 | 48.06 | 2 | 360.8 | 2.7 | 40.6 | 3.4 |
| 4 0 −6 | 1.8823 | 48.31 | 2 | 401.0 | 3.4 | 45.9 | 4.3 |
| 4 1 −6 | 1.8780 | 48.43 | 2 | 619.2 | 8.0 | 85.2 | 14.8 |
| 1 −2 6 | 1.8755 | 48.50 | 2 | 650.9 | 8.8 | 89.2 | 16.2 |
| 1 4 −6 | 1.8726 | 48.58 | 2 | 605.5 | 7.6 | 84.0 | 14.3 |
| 1 −3 6 | 1.8712 | 48.62 | 2 | 447.0 | 4.1 | 54.7 | 6.1 |
| 0 4 −6 | 1.8708 | 48.63 | 2 | 480.4 | 4.7 | 59.3 | 7.1 |
| −2 4 4 | 1.8553 | 49.06 | 2 | 621.5 | 7.8 | 89.0 | 15.8 |
| 0 6 −4 | 1.8283 | 49.84 | 2 | 598.1 | 7.0 | 86.9 | 14.7 |
| 2 −6 4 | 1.8206 | 50.06 | 2 | 290.8 | 1.6 | 38.4 | 2.9 |
| 6 0 −4 | 1.8188 | 50.11 | 2 | 615.6 | 7.3 | 89.4 | 15.4 |
| 4 −2 4 | 1.8159 | 50.20 | 2 | 595.2 | 6.8 | 86.0 | 14.2 |
| 4 −4 4 | 1.8105 | 50.36 | 2 | 334.2 | 2.1 | 44.0 | 3.7 |
| 0 6 0 | 1.7916 | 50.93 | 2 | 276.5 | 1.4 | 41.8 | 3.3 |
| 6 0 0 | 1.7583 | 51.96 | 2 | 273.2 | 1.3 | 41.4 | 3.1 |
| −2 6 2 | 1.7110 | 53.51 | 2 | 354.9 | 2.1 | 47.7 | 3.9 |
| 6 −2 2 | 1.6712 | 54.89 | 2 | 338.4 | 1.8 | 43.8 | 3.2 |
| 6 −6 0 | 1.6097 | 57.18 | 2 | 927.2 | 12.2 | 128.2 | 25.6 |
| 4 4 0 | 1.5953 | 57.74 | 2 | 809.2 | 9.1 | 110.8 | 18.9 |
| −5 3 6 | 1.5713 | 58.71 | 2 | 356.3 | 1.7 | 49.4 | 3.7 |
| −6 2 6 | 1.5634 | 59.04 | 2 | 351.8 | 1.6 | 48.7 | 3.5 |
| 2 −6 6 | 1.5502 | 59.59 | 2 | 352.5 | 1.6 | 45.6 | 3.0 |
| 2 2 −8 | 1.5496 | 59.61 | 2 | 752.4 | 7.3 | 103.5 | 15.7 |
| 3 −5 6 | 1.5480 | 59.68 | 2 | 339.5 | 1.5 | 44.2 | 2.8 |
| 2 5 2 | 1.5135 | 61.19 | 2 | 324.5 | 1.3 | 50.3 | 3.6 |
| 6 3 −2 | 1.4935 | 62.10 | 2 | 314.0 | 1.2 | 48.5 | 3.2 |
| −2 7 2 | 1.4875 | 62.38 | 2 | 453.9 | 2.4 | 70.1 | 6.7 |
| 1 −8 2 | 1.4769 | 62.87 | 2 | 456.2 | 2.4 | 67.6 | 6.2 |
| −5 4 6 | 1.4648 | 63.45 | 2 | 485.9 | 2.7 | 74.5 | 7.4 |
| 0 3 6 | 1.4582 | 63.77 | 2 | 416.4 | 1.9 | 64.5 | 5.5 |
| −8 1 2 | 1.4545 | 63.96 | 2 | 494.6 | 2.7 | 76.0 | 7.6 |
| 7 −2 2 | 1.4534 | 64.01 | 2 | 408.9 | 1.8 | 61.9 | 5.0 |
| −7 2 6 | 1.4512 | 64.12 | 2 | 508.8 | 2.9 | 77.5 | 7.9 |
| 2 −7 6 | 1.4437 | 64.49 | 2 | 437.1 | 2.1 | 66.2 | 5.7 |
| 3 0 6 | 1.4436 | 64.50 | 2 | 403.2 | 1.8 | 61.6 | 4.9 |
| 1 7 0 | 1.4412 | 64.62 | 2 | 390.9 | 1.7 | 62.2 | 5.0 |
| 3 6 −6 | 1.4396 | 64.70 | 2 | 420.2 | 1.9 | 63.4 | 5.2 |
| 4 −5 6 | 1.4391 | 64.72 | 2 | 434.1 | 2.0 | 66.8 | 5.8 |
| 6 3 −6 | 1.4361 | 64.87 | 2 | 447.9 | 2.2 | 69.2 | 6.2 |
| 7 1 0 | 1.4180 | 65.81 | 2 | 385.5 | 1.5 | 61.7 | 4.8 |
| −6 6 4 | 1.4074 | 66.36 | 2 | 363.5 | 1.4 | 49.7 | 3.1 |
| −5 1 8 | 1.4029 | 66.61 | 2 | 458.1 | 2.1 | 74.6 | 6.9 |
| 1 −5 8 | 1.3898 | 67.32 | 2 | 422.9 | 1.8 | 69.4 | 5.9 |
| 6 −6 4 | 1.3836 | 67.66 | 2 | 350.0 | 1.2 | 48.2 | 2.8 |

### Ordering F2-1

DFT's static cell, in Cm, has a = 14.063, b = 19.173 and c = 6.060 Å, with α = 90.0°, β = 114.4° and γ = 90.0°. The thermal strain comes from the learned potential's phonons in twelve strained cells. To first order it is the elastic compliance times Σ E·γ/V, where E is a mode's energy with its zero-point part, γ its Grüneisen tensor and V the volume. At 300 K that gives 0.87%, 1.31% and 0.99% along a, b and c. The cell then has a = 14.184, b = 19.425 and c = 6.120 Å, with α = 90.0°, β = 114.6° and γ = 90.0°, which is 3.0% larger in volume. The fractional coordinates are left as DFT's.

#### Thermal motion

An atom of mass m has U = Σ E·e·e*/(m·ω²), averaged over the mesh's wave vectors and summed over the branches, where E is a mode's energy with its zero-point part and e the atom's part of its eigenvector. These come from the learned potential's harmonic phonons, on a mesh of 14×8×8. A finite mesh misses a little of the longest waves' motion. At 300 K the distinct sites have the following, in Å², with B = 8π²U for the mean.

| Element and Wyckoff letter | x | y | z | Least U | Middle | Greatest | Mean U | B |
| --- | --- | --- | --- | --- | --- | --- | --- | --- |
| Li b | 0.5064 | 0.5907 | 0.0049 | 0.0394 | 0.0488 | 0.0612 | 0.0498 | 3.93 |
| Ag b | 0.4914 | 0.9225 | 0.0249 | 0.0389 | 0.0496 | 0.0605 | 0.0496 | 3.92 |
| In b | 0.4980 | 0.2472 | 0.5030 | 0.0271 | 0.0318 | 0.0358 | 0.0316 | 2.49 |
| I a | 0.1479 | 0.0000 | 0.9356 | 0.0313 | 0.0367 | 0.0461 | 0.0381 | 3.00 |
| I a | 0.8638 | 0.0000 | 0.0635 | 0.0315 | 0.0350 | 0.0481 | 0.0382 | 3.01 |
| I a | 0.6669 | 0.0000 | 0.3759 | 0.0288 | 0.0388 | 0.0437 | 0.0371 | 2.93 |
| I a | 0.3519 | 0.0000 | 0.6052 | 0.0284 | 0.0360 | 0.0458 | 0.0367 | 2.90 |
| I b | 0.6330 | 0.3276 | 0.3885 | 0.0291 | 0.0364 | 0.0571 | 0.0408 | 3.23 |
| I b | 0.3697 | 0.3328 | 0.6202 | 0.0284 | 0.0382 | 0.0563 | 0.0409 | 3.23 |
| I b | 0.3593 | 0.1723 | 0.1171 | 0.0317 | 0.0352 | 0.0507 | 0.0392 | 3.10 |
| I b | 0.6248 | 0.1624 | 0.8708 | 0.0308 | 0.0386 | 0.0516 | 0.0403 | 3.18 |
| Au a | 0.5014 | 0.0000 | 0.4608 | 0.0362 | 0.0399 | 0.0437 | 0.0399 | 3.15 |
| Au a | 0.0056 | 0.0000 | 0.4997 | 0.0323 | 0.0440 | 0.0483 | 0.0415 | 3.28 |

| T (K) | Mean U of Li | Mean U of Ag | Mean U of In | Mean U of I | Mean U of Au |
| --- | --- | --- | --- | --- | --- |
| 0 | 0.0107 | 0.0034 | 0.0023 | 0.0028 | 0.0025 |
| 100 | 0.0207 | 0.0169 | 0.0108 | 0.0134 | 0.0137 |
| 200 | 0.0347 | 0.0332 | 0.0211 | 0.0264 | 0.0272 |
| 300 | 0.0498 | 0.0496 | 0.0316 | 0.0394 | 0.0407 |
| 400 | 0.0654 | 0.0661 | 0.0420 | 0.0525 | 0.0542 |
| 600 | 0.0969 | 0.0991 | 0.0630 | 0.0786 | 0.0813 |
| 900 | 0.1445 | 0.1486 | 0.0944 | 0.1179 | 0.1220 |

#### The strongest X-ray line, worked through

For 3 3 −1, d = 3.6409 Å, so 2θ = 24.43° and sin θ/λ = 0.1373 per Å. Each element's sum is over its atoms in the calculated cell of 20, and holds their phases and thermal factors.

| Element | f (electrons) | Sum, real part | Imaginary part |
| --- | --- | --- | --- |
| Li | 1.96 | −0.254 | −0.025 |
| Ag | 41.90 | −0.190 | 0.074 |
| In | 43.35 | −0.099 | 0.006 |
| I | 46.59 | −10.888 | −0.165 |
| Au | 72.41 | −0.020 | 0.154 |

Adding f times each sum gives |F| = 521.5 electrons. The line's strength is |F|² times the number of equivalent reflections, 4, times the Lorentz and polarisation factor (1 + cos²2θ)/(sin²θ·cos θ) = 41.8. Neutrons have the same form without the factor 1 + cos²2θ.

#### Lines

From 2θ = 3.1° to 70°, 169 distinct reflections reach 1% of the strongest for X-rays or for neutrons. These are the 150 strongest. Reflections that overlap are listed apart.

| h k l | d (Å) | 2θ (°) | Equivalents | X-ray F (electrons) | X-ray strength (strongest = 100) | Neutron F (fm) | Neutron strength (strongest = 100) |
| --- | --- | --- | --- | --- | --- | --- | --- |
| 1 1 0 | 10.7420 | 8.22 | 4 | 71.5 | 17.4 | 13.0 | 41.9 |
| 0 2 0 | 9.7124 | 9.10 | 2 | 104.1 | 15.0 | 11.2 | 12.7 |
| 2 0 0 | 6.4464 | 13.73 | 2 | 238.2 | 34.2 | 20.7 | 19.3 |
| 1 1 −1 | 5.8361 | 15.17 | 4 | 63.4 | 4.0 | 12.0 | 10.5 |
| 0 0 1 | 5.5625 | 15.92 | 2 | 137.7 | 8.5 | 14.1 | 6.6 |
| 2 0 −1 | 5.4939 | 16.12 | 2 | 127.1 | 7.0 | 13.1 | 5.6 |
| 2 2 0 | 5.3710 | 16.49 | 4 | 67.7 | 3.8 | 7.6 | 3.6 |
| 0 4 0 | 4.8562 | 18.25 | 2 | 214.9 | 15.5 | 22.5 | 13.0 |
| 1 1 1 | 4.3597 | 20.35 | 4 | 79.4 | 3.4 | 14.0 | 8.2 |
| 3 1 −1 | 4.2940 | 20.67 | 4 | 54.5 | 1.5 | 11.2 | 5.1 |
| 3 1 0 | 4.1961 | 21.16 | 4 | 60.5 | 1.8 | 11.9 | 5.5 |
| 2 4 0 | 3.8788 | 22.91 | 4 | 148.3 | 9.3 | 15.7 | 8.1 |
| 1 5 0 | 3.7198 | 23.90 | 4 | 70.7 | 1.9 | 13.4 | 5.4 |
| 1 3 1 | 3.6807 | 24.16 | 4 | 496.8 | 92.9 | 56.6 | 94.9 |
| 0 4 1 | 3.6582 | 24.31 | 4 | 237.6 | 21.0 | 22.5 | 14.8 |
| 3 3 −1 | 3.6409 | 24.43 | 4 | 521.5 | 100.0 | 58.7 | 100.0 |
| 2 4 −1 | 3.6385 | 24.44 | 4 | 208.5 | 16.0 | 19.1 | 10.6 |
| 2 0 1 | 3.5436 | 25.11 | 2 | 140.8 | 3.4 | 15.1 | 3.1 |
| 4 0 −1 | 3.4907 | 25.50 | 2 | 186.5 | 5.8 | 20.8 | 5.8 |
| 4 2 −1 | 3.2850 | 27.12 | 4 | 104.1 | 3.2 | 13.0 | 4.0 |
| 1 5 −1 | 3.2797 | 27.17 | 4 | 72.7 | 1.6 | 13.5 | 4.3 |
| 0 6 0 | 3.2375 | 27.53 | 2 | 471.5 | 31.8 | 57.0 | 37.5 |
| 4 0 0 | 3.2232 | 27.65 | 2 | 177.8 | 4.5 | 25.3 | 7.3 |
| 2 0 −2 | 3.0594 | 29.17 | 2 | 205.2 | 5.3 | 28.9 | 8.6 |
| 4 2 0 | 3.0591 | 29.17 | 4 | 133.7 | 4.5 | 15.9 | 5.3 |
| 1 5 1 | 2.9333 | 30.45 | 4 | 30.7 | 0.2 | 8.7 | 1.4 |
| 3 1 −2 | 2.9321 | 30.46 | 4 | 105.3 | 2.6 | 17.3 | 5.7 |
| 2 2 −2 | 2.9181 | 30.61 | 4 | 100.2 | 2.3 | 12.0 | 2.7 |
| 3 5 −1 | 2.9131 | 30.67 | 4 | 93.3 | 2.0 | 15.8 | 4.7 |
| 2 6 0 | 2.8931 | 30.88 | 4 | 102.2 | 2.3 | 10.3 | 2.0 |
| 3 5 0 | 2.8820 | 31.01 | 4 | 44.5 | 0.4 | 10.6 | 2.1 |
| 2 4 1 | 2.8625 | 31.22 | 4 | 249.7 | 13.6 | 25.4 | 11.8 |
| 3 1 1 | 2.8399 | 31.48 | 4 | 142.3 | 4.3 | 22.0 | 8.7 |
| 4 4 −1 | 2.8344 | 31.54 | 4 | 275.4 | 16.2 | 28.6 | 14.6 |
| 5 1 −1 | 2.8035 | 31.90 | 4 | 63.3 | 0.8 | 9.5 | 1.6 |
| 0 6 1 | 2.7981 | 31.96 | 4 | 109.7 | 2.5 | 12.0 | 2.5 |
| 2 6 −1 | 2.7892 | 32.06 | 4 | 95.7 | 1.9 | 10.4 | 1.9 |
| 0 0 2 | 2.7812 | 32.16 | 2 | 349.3 | 12.5 | 37.7 | 12.2 |
| 4 0 −2 | 2.7470 | 32.57 | 2 | 306.1 | 9.3 | 32.4 | 8.9 |
| 1 7 0 | 2.7128 | 32.99 | 4 | 77.6 | 1.2 | 13.5 | 3.0 |
| 4 4 0 | 2.6855 | 33.34 | 4 | 187.4 | 6.7 | 21.6 | 7.5 |
| 0 2 2 | 2.6738 | 33.49 | 4 | 136.0 | 3.5 | 16.4 | 4.3 |
| 4 2 −2 | 2.6433 | 33.89 | 4 | 83.9 | 1.3 | 9.6 | 1.4 |
| 3 3 1 | 2.6244 | 34.14 | 4 | 166.3 | 5.0 | 20.0 | 6.2 |
| 5 3 −1 | 2.5955 | 34.53 | 4 | 120.4 | 2.5 | 15.3 | 3.5 |
| 2 4 −2 | 2.5885 | 34.62 | 4 | 161.2 | 4.5 | 18.8 | 5.3 |
| 5 1 0 | 2.5561 | 35.08 | 4 | 94.1 | 1.5 | 16.3 | 3.9 |
| 1 7 −1 | 2.5272 | 35.49 | 4 | 62.9 | 0.7 | 12.4 | 2.2 |
| 1 1 2 | 2.4907 | 36.03 | 4 | 51.4 | 0.4 | 9.9 | 1.4 |
| 5 1 −2 | 2.4539 | 36.59 | 4 | 73.7 | 0.8 | 13.7 | 2.5 |
| 0 4 2 | 2.4134 | 37.23 | 4 | 211.4 | 6.6 | 25.4 | 8.5 |
| 4 4 −2 | 2.3910 | 37.59 | 4 | 174.8 | 4.5 | 21.1 | 5.8 |
| 2 6 1 | 2.3902 | 37.60 | 4 | 114.7 | 1.9 | 13.2 | 2.3 |
| 4 6 −1 | 2.3737 | 37.87 | 4 | 136.3 | 2.7 | 16.0 | 3.2 |
| 1 5 −2 | 2.3682 | 37.96 | 4 | 83.1 | 1.0 | 15.4 | 3.0 |
| 6 0 −1 | 2.3627 | 38.06 | 2 | 158.6 | 1.8 | 20.2 | 2.6 |
| 1 7 1 | 2.3582 | 38.13 | 4 | 62.5 | 0.6 | 12.5 | 2.0 |
| 3 7 −1 | 2.3476 | 38.31 | 4 | 52.6 | 0.4 | 10.5 | 1.4 |
| 3 7 0 | 2.3312 | 38.59 | 4 | 88.1 | 1.1 | 15.1 | 2.8 |
| 5 5 −1 | 2.2891 | 39.33 | 4 | 76.2 | 0.8 | 14.3 | 2.4 |
| 4 6 0 | 2.2842 | 39.42 | 4 | 405.4 | 21.6 | 50.3 | 30.1 |
| 2 8 0 | 2.2723 | 39.63 | 4 | 110.8 | 1.6 | 10.6 | 1.3 |
| 2 0 2 | 2.2369 | 40.29 | 2 | 608.2 | 23.1 | 74.2 | 31.4 |
| 0 8 1 | 2.2253 | 40.50 | 4 | 200.8 | 5.0 | 24.0 | 6.5 |
| 2 6 −2 | 2.2236 | 40.54 | 4 | 416.8 | 21.4 | 52.1 | 30.7 |
| 2 8 −1 | 2.2209 | 40.59 | 4 | 209.7 | 5.4 | 25.2 | 7.2 |
| 6 0 −2 | 2.2015 | 40.96 | 2 | 581.0 | 20.3 | 70.9 | 27.8 |
| 6 0 0 | 2.1488 | 42.01 | 2 | 407.5 | 9.4 | 48.9 | 12.7 |
| 4 4 1 | 2.1443 | 42.11 | 4 | 195.5 | 4.3 | 21.2 | 4.7 |
| 6 4 −1 | 2.1246 | 42.52 | 4 | 196.3 | 4.3 | 21.4 | 4.8 |
| 1 5 2 | 2.1091 | 42.84 | 4 | 63.3 | 0.4 | 12.6 | 1.6 |
| 6 2 0 | 2.0981 | 43.08 | 4 | 140.3 | 2.1 | 18.0 | 3.3 |
| 4 6 −2 | 2.0946 | 43.15 | 4 | 83.1 | 0.7 | 12.3 | 1.5 |
| 1 7 −2 | 2.0332 | 44.53 | 4 | 137.0 | 1.9 | 21.8 | 4.5 |
| 2 4 2 | 2.0317 | 44.56 | 4 | 121.9 | 1.5 | 14.9 | 2.1 |
| 3 1 −3 | 2.0285 | 44.64 | 4 | 101.8 | 1.0 | 16.9 | 2.7 |
| 2 0 −3 | 2.0196 | 44.84 | 2 | 143.9 | 1.0 | 18.6 | 1.6 |
| 4 0 −3 | 2.0096 | 45.08 | 2 | 181.6 | 1.6 | 24.1 | 2.7 |
| 7 1 −1 | 2.0066 | 45.15 | 4 | 110.3 | 1.2 | 18.3 | 3.1 |
| 6 4 −2 | 2.0051 | 45.19 | 4 | 140.8 | 1.9 | 18.1 | 3.1 |
| 2 8 1 | 2.0030 | 45.23 | 4 | 205.3 | 4.1 | 25.6 | 6.1 |
| 4 8 −1 | 1.9933 | 45.47 | 4 | 257.6 | 6.3 | 32.4 | 9.7 |
| 5 7 −1 | 1.9824 | 45.73 | 4 | 86.0 | 0.7 | 15.5 | 2.2 |
| 3 1 2 | 1.9771 | 45.86 | 4 | 74.7 | 0.5 | 14.0 | 1.8 |
| 4 2 −3 | 1.9679 | 46.09 | 4 | 115.7 | 1.2 | 16.0 | 2.3 |
| 6 4 0 | 1.9650 | 46.16 | 4 | 218.7 | 4.4 | 28.3 | 7.2 |
| 1 9 1 | 1.9439 | 46.69 | 4 | 385.9 | 13.4 | 51.4 | 23.2 |
| 5 3 1 | 1.9437 | 46.70 | 4 | 320.3 | 9.2 | 43.1 | 16.4 |
| 4 8 0 | 1.9394 | 46.80 | 4 | 164.6 | 2.4 | 18.6 | 3.0 |
| 3 9 −1 | 1.9380 | 46.84 | 4 | 327.4 | 9.5 | 45.5 | 18.1 |
| 5 1 −3 | 1.9262 | 47.15 | 4 | 119.5 | 1.3 | 18.9 | 3.1 |
| 7 3 −1 | 1.9260 | 47.15 | 4 | 301.9 | 8.0 | 41.4 | 14.9 |
| 4 6 1 | 1.9228 | 47.23 | 4 | 98.7 | 0.9 | 12.6 | 1.4 |
| 2 8 −2 | 1.9019 | 47.78 | 4 | 147.6 | 1.9 | 16.7 | 2.4 |
| 1 3 −3 | 1.8703 | 48.64 | 4 | 351.4 | 10.1 | 47.8 | 18.8 |
| 2 4 −3 | 1.8647 | 48.80 | 4 | 196.4 | 3.1 | 23.0 | 4.3 |
| 1 7 2 | 1.8621 | 48.87 | 4 | 98.7 | 0.8 | 16.5 | 2.2 |
| 4 4 −3 | 1.8569 | 49.02 | 4 | 228.4 | 4.2 | 27.3 | 6.1 |
| 5 3 −3 | 1.8546 | 49.08 | 4 | 303.3 | 7.4 | 42.4 | 14.5 |
| 2 6 2 | 1.8404 | 49.49 | 4 | 303.2 | 7.2 | 43.2 | 14.9 |
| 0 8 2 | 1.8291 | 49.81 | 4 | 156.8 | 1.9 | 18.4 | 2.7 |
| 6 6 −2 | 1.8205 | 50.07 | 4 | 307.6 | 7.2 | 44.6 | 15.6 |
| 4 8 −2 | 1.8193 | 50.10 | 4 | 120.1 | 1.1 | 13.8 | 1.5 |
| 5 5 1 | 1.8045 | 50.54 | 4 | 111.8 | 0.9 | 19.2 | 2.8 |
| 6 6 0 | 1.7903 | 50.97 | 4 | 147.4 | 1.6 | 22.2 | 3.7 |
| 7 5 −2 | 1.7473 | 52.32 | 4 | 103.6 | 0.7 | 18.5 | 2.5 |
| 5 9 −1 | 1.7169 | 53.32 | 4 | 116.9 | 0.9 | 15.6 | 1.7 |
| 4 8 1 | 1.7033 | 53.78 | 4 | 185.4 | 2.2 | 24.6 | 4.2 |
| 6 8 −1 | 1.6933 | 54.12 | 4 | 162.7 | 1.7 | 21.2 | 3.1 |
| 1 3 3 | 1.6769 | 54.69 | 4 | 94.6 | 0.6 | 13.9 | 1.3 |
| 6 4 1 | 1.6642 | 55.14 | 4 | 165.7 | 1.7 | 20.0 | 2.7 |
| 5 7 1 | 1.6424 | 55.94 | 4 | 79.7 | 0.4 | 14.7 | 1.4 |
| 6 8 −2 | 1.6309 | 56.37 | 4 | 105.7 | 0.7 | 14.2 | 1.3 |
| 0 12 0 | 1.6187 | 56.83 | 2 | 486.0 | 6.8 | 67.2 | 14.4 |
| 8 0 0 | 1.6116 | 57.11 | 2 | 410.2 | 4.8 | 56.2 | 10.0 |
| 6 8 0 | 1.6092 | 57.20 | 4 | 147.6 | 1.2 | 18.4 | 2.1 |
| 7 7 −2 | 1.5989 | 57.60 | 4 | 110.2 | 0.7 | 19.0 | 2.3 |
| 1 5 3 | 1.5851 | 58.15 | 4 | 77.3 | 0.3 | 14.9 | 1.4 |
| 2 12 0 | 1.5700 | 58.77 | 4 | 127.2 | 0.9 | 15.3 | 1.4 |
| 4 6 2 | 1.5543 | 59.42 | 4 | 158.4 | 1.3 | 22.5 | 3.0 |
| 2 8 −3 | 1.5527 | 59.49 | 4 | 177.9 | 1.6 | 24.5 | 3.6 |
| 4 8 −3 | 1.5481 | 59.68 | 4 | 184.4 | 1.7 | 25.3 | 3.8 |
| 8 6 −2 | 1.5363 | 60.19 | 4 | 119.6 | 0.7 | 17.0 | 1.7 |
| 2 4 3 | 1.5302 | 60.45 | 4 | 151.2 | 1.1 | 19.1 | 2.1 |
| 4 0 −4 | 1.5297 | 60.47 | 2 | 393.4 | 3.9 | 54.9 | 8.7 |
| 7 3 1 | 1.5209 | 60.86 | 4 | 158.6 | 1.2 | 24.0 | 3.3 |
| 3 1 −4 | 1.5173 | 61.02 | 4 | 84.2 | 0.3 | 15.6 | 1.4 |
| 9 3 −1 | 1.5096 | 61.36 | 4 | 146.7 | 1.0 | 21.7 | 2.7 |
| 3 1 3 | 1.4869 | 62.40 | 4 | 95.4 | 0.4 | 17.8 | 1.7 |
| 5 9 1 | 1.4817 | 62.65 | 4 | 211.5 | 2.1 | 32.8 | 5.9 |
| 7 9 −1 | 1.4738 | 63.02 | 4 | 252.1 | 2.9 | 37.5 | 7.6 |
| 3 3 3 | 1.4532 | 64.02 | 4 | 203.4 | 1.8 | 31.4 | 5.3 |
| 7 5 1 | 1.4513 | 64.11 | 4 | 80.6 | 0.3 | 16.0 | 1.4 |
| 1 9 −3 | 1.4484 | 64.26 | 4 | 239.3 | 2.5 | 37.2 | 7.3 |
| 4 12 0 | 1.4466 | 64.35 | 4 | 89.2 | 0.3 | 17.0 | 1.5 |
| 8 6 0 | 1.4427 | 64.54 | 4 | 194.4 | 1.6 | 30.8 | 5.0 |
| 5 9 −3 | 1.4411 | 64.63 | 4 | 249.4 | 2.7 | 37.5 | 7.4 |
| 9 3 −3 | 1.4313 | 65.12 | 4 | 230.9 | 2.3 | 35.1 | 6.4 |
| 6 8 1 | 1.4311 | 65.13 | 4 | 175.6 | 1.3 | 25.4 | 3.3 |
| 2 12 −2 | 1.4308 | 65.15 | 4 | 105.4 | 0.5 | 19.6 | 2.0 |
| 6 2 2 | 1.4199 | 65.71 | 4 | 121.8 | 0.6 | 18.6 | 1.8 |
| 0 12 2 | 1.3990 | 66.82 | 4 | 196.0 | 1.5 | 27.3 | 3.7 |
| 4 12 −2 | 1.3946 | 67.06 | 4 | 170.8 | 1.2 | 23.3 | 2.7 |
| 4 6 −4 | 1.3831 | 67.69 | 4 | 224.1 | 2.0 | 36.5 | 6.6 |
| 6 4 2 | 1.3765 | 68.06 | 4 | 158.8 | 1.0 | 23.4 | 2.7 |
| 7 7 1 | 1.3629 | 68.83 | 4 | 95.0 | 0.3 | 18.3 | 1.6 |
| 10 4 −2 | 1.3599 | 69.01 | 4 | 143.7 | 0.8 | 21.6 | 2.2 |
| 10 0 −3 | 1.3562 | 69.22 | 2 | 148.8 | 0.4 | 23.8 | 1.4 |
| 10 2 −3 | 1.3432 | 69.99 | 4 | 135.7 | 0.7 | 21.9 | 2.3 |
| 2 8 3 | 1.3431 | 69.99 | 4 | 135.5 | 0.7 | 20.0 | 1.9 |

### Limits

As a test, six supercells were drawn from the harmonic phonons' own distribution of displacements, with zero-point motion. This is the rms force that the harmonic constants miss in them, as a share of the whole, at the first of 100, 300 and 600 K where it passes 40%. A large share need not shift an element's mean frequency much.

| T (K) | All atoms of ordering F2-6 | Li | Ag | In | I | Au |
| --- | --- | --- | --- | --- | --- | --- |
| 100 | 27% | 28% | 53% | 18% | 23% | 32% |
| 300 | 65% | 44% | 92% | 28% | 38% | 84% |

| T (K) | All atoms of ordering F2-1 | Li | Ag | In | I | Au |
| --- | --- | --- | --- | --- | --- | --- |
| 300 | 44% | 38% | 68% | 29% | 37% | 61% |

Texture, absorption, anomalous scattering and diffuse scattering are left out. Each ordering is periodic, so lines that come only from its order would be weaker, broader or absent in a disordered sample. Neutrons are strongly absorbed by natural In, and that absorption is left out. With the force constants interpolated between the supercell's own wave vectors, ordering F2-6 has imaginary modes down to 0.12i THz, which are left out of any sum that meets them. At q = (1/2, 1/2, 0) in the conventional cell's reciprocal axes, interpolation gives 0.11i THz, and a supercell that holds that wave vector gives 0.32 THz. So that mode is an artefact of the interpolation. In ordering F2-6 65% of the rms force at 300 K isn't harmonic, so its values at that temperature and above are rough. For Ag in ordering F2-6 53% of the rms force isn't harmonic at 100 K, so that element's motion is rough from there. In ordering F2-1 44% of the rms force at 300 K isn't harmonic, so its values at that temperature and above are rough. No separate long-range electric term is added to the phonons, so the splitting of longitudinal from transverse optical modes is missing at Γ and rough near it.

## Local structure and the atoms' vibrations of polymorph F2

The phonons here are calculated in the learned interatomic potential that was used for the structure search.

Total scattering and X-ray absorption fine structure see distances between atoms, blurred by vibration. Neighbours tend to move together, so the blur is less than their separate motions would give. For two atoms joined by the unit vector d, the mean square relative displacement is σ² = d·U₁·d + d·U₂·d − 2⟨(d·u₁)(d·u₂)⟩, where U is an atom's own mean square displacement and the last term is summed over all the phonons with their phases.

Polymorph F2 is an ensemble of orderings. This covers ordering F2-6 (P1, 40 atoms) and ordering F2-1 (Cm, 20 atoms), which stand for 87% and 13% of its weight at 300 K, each for itself and for any uncalculated orderings that are assigned to it.

### Ordering F2-6

The phonons are the learned potential's, from a supercell of 160 atoms and a mesh of 8×8×8 wave vectors. Distances are those of its static structure, with no thermal expansion.

#### Near contacts

Each row is a set of contacts that symmetry makes equal, in the first shell of its two elements. Two elements are listed if their shortest distance is within 1.25 times the larger of their nearest-neighbour distances. A shell ends at the widest gap in their distances that begins within 1.35 times the shortest. σ² is in Å². The last column is the share of the two atoms' separate motion at 300 K that their moving together removes.

| Pair | Length (Å) | In the primitive cell | σ² at 20 K | σ² at 100 K | σ² at 200 K | σ² at 300 K | σ² at 450 K | σ² at 600 K | Correlation |
| --- | --- | --- | --- | --- | --- | --- | --- | --- | --- |
| Li–Ag | 3.326 | 1 | 0.0130 | 0.0230 | 0.0388 | 0.0558 | 0.0820 | 0.1086 | 37% |
| Li–Ag | 3.388 | 1 | 0.0132 | 0.0238 | 0.0405 | 0.0583 | 0.0859 | 0.1137 | 38% |
| Li–I | 2.731 | 1 | 0.0090 | 0.0098 | 0.0128 | 0.0169 | 0.0238 | 0.0309 | 81% |
| Li–I | 2.731 | 1 | 0.0091 | 0.0099 | 0.0130 | 0.0172 | 0.0241 | 0.0314 | 81% |
| Li–I | 2.731 | 1 | 0.0090 | 0.0098 | 0.0129 | 0.0170 | 0.0239 | 0.0311 | 81% |
| Li–I | 2.732 | 1 | 0.0091 | 0.0099 | 0.0129 | 0.0171 | 0.0240 | 0.0313 | 82% |
| Li–I | 2.734 | 1 | 0.0091 | 0.0100 | 0.0131 | 0.0173 | 0.0243 | 0.0317 | 81% |
| Li–I | 2.736 | 1 | 0.0092 | 0.0100 | 0.0131 | 0.0174 | 0.0244 | 0.0318 | 80% |
| Li–I | 2.736 | 1 | 0.0090 | 0.0099 | 0.0130 | 0.0172 | 0.0241 | 0.0314 | 80% |
| Li–I | 2.736 | 1 | 0.0091 | 0.0099 | 0.0130 | 0.0172 | 0.0242 | 0.0315 | 81% |
| Li–I | 2.761 | 1 | 0.0096 | 0.0106 | 0.0143 | 0.0191 | 0.0269 | 0.0351 | 79% |
| Li–I | 2.767 | 1 | 0.0097 | 0.0108 | 0.0146 | 0.0195 | 0.0276 | 0.0360 | 79% |
| Li–I | 2.773 | 1 | 0.0098 | 0.0110 | 0.0149 | 0.0200 | 0.0283 | 0.0369 | 77% |
| Li–I | 2.774 | 1 | 0.0098 | 0.0110 | 0.0149 | 0.0200 | 0.0284 | 0.0370 | 78% |
| Li–I | 2.774 | 1 | 0.0099 | 0.0110 | 0.0149 | 0.0200 | 0.0284 | 0.0371 | 78% |
| Li–I | 2.775 | 1 | 0.0098 | 0.0110 | 0.0150 | 0.0202 | 0.0286 | 0.0374 | 78% |
| Li–I | 2.775 | 1 | 0.0099 | 0.0110 | 0.0150 | 0.0201 | 0.0286 | 0.0373 | 79% |
| Li–I | 2.775 | 1 | 0.0098 | 0.0110 | 0.0149 | 0.0200 | 0.0283 | 0.0369 | 79% |
| Ag–Ag | 3.085 | 1 | 0.0063 | 0.0190 | 0.0369 | 0.0550 | 0.0823 | 0.1097 | 37% |
| Ag–I | 2.779 | 1 | 0.0025 | 0.0039 | 0.0068 | 0.0099 | 0.0147 | 0.0195 | 90% |
| Ag–I | 2.781 | 1 | 0.0025 | 0.0041 | 0.0073 | 0.0106 | 0.0157 | 0.0209 | 90% |
| Ag–I | 2.791 | 1 | 0.0025 | 0.0041 | 0.0072 | 0.0105 | 0.0155 | 0.0206 | 89% |
| Ag–I | 2.804 | 1 | 0.0027 | 0.0044 | 0.0079 | 0.0115 | 0.0171 | 0.0227 | 89% |
| Ag–I | 2.855 | 1 | 0.0034 | 0.0070 | 0.0131 | 0.0193 | 0.0288 | 0.0383 | 89% |
| Ag–I | 2.859 | 1 | 0.0029 | 0.0051 | 0.0092 | 0.0136 | 0.0202 | 0.0268 | 84% |
| Ag–I | 2.860 | 1 | 0.0030 | 0.0053 | 0.0095 | 0.0140 | 0.0208 | 0.0277 | 86% |
| Ag–I | 2.867 | 1 | 0.0033 | 0.0065 | 0.0120 | 0.0177 | 0.0264 | 0.0351 | 87% |
| Ag–I | 2.867 | 1 | 0.0031 | 0.0057 | 0.0104 | 0.0153 | 0.0228 | 0.0303 | 83% |
| Ag–I | 2.871 | 1 | 0.0030 | 0.0054 | 0.0098 | 0.0144 | 0.0214 | 0.0284 | 82% |
| Ag–I | 2.873 | 1 | 0.0032 | 0.0060 | 0.0110 | 0.0161 | 0.0240 | 0.0319 | 84% |
| Ag–I | 2.873 | 1 | 0.0030 | 0.0054 | 0.0098 | 0.0144 | 0.0215 | 0.0285 | 81% |
| Ag–I | 2.875 | 1 | 0.0032 | 0.0060 | 0.0110 | 0.0162 | 0.0242 | 0.0321 | 82% |
| Ag–I | 2.875 | 1 | 0.0032 | 0.0059 | 0.0108 | 0.0160 | 0.0238 | 0.0316 | 82% |
| Ag–I | 2.878 | 1 | 0.0032 | 0.0060 | 0.0110 | 0.0162 | 0.0240 | 0.0320 | 85% |
| Ag–I | 2.883 | 1 | 0.0033 | 0.0063 | 0.0116 | 0.0171 | 0.0255 | 0.0339 | 86% |
| Ag–Au | 3.099 | 1 | 0.0069 | 0.0236 | 0.0464 | 0.0693 | 0.1039 | 0.1384 | 30% |
| Ag–Au | 3.122 | 1 | 0.0080 | 0.0291 | 0.0574 | 0.0858 | 0.1286 | 0.1714 | 24% |
| Ag–Au | 3.173 | 1 | 0.0116 | 0.0468 | 0.0928 | 0.1390 | 0.2083 | 0.2777 | 1% |
| Ag–Au | 3.250 | 1 | 0.0170 | 0.0735 | 0.1462 | 0.2190 | 0.3284 | 0.4378 | −19% |
| Ag–Au | 3.638 | 1 | 0.0092 | 0.0351 | 0.0693 | 0.1037 | 0.1554 | 0.2071 | 20% |
| Ag–Au | 3.717 | 1 | 0.0083 | 0.0307 | 0.0606 | 0.0907 | 0.1358 | 0.1810 | 15% |
| Ag–Au | 3.736 | 1 | 0.0092 | 0.0355 | 0.0703 | 0.1051 | 0.1575 | 0.2100 | 21% |
| Ag–Au | 3.821 | 1 | 0.0076 | 0.0276 | 0.0545 | 0.0814 | 0.1220 | 0.1626 | 26% |
| In–I | 2.715 | 1 | 0.0016 | 0.0018 | 0.0028 | 0.0039 | 0.0057 | 0.0075 | 94% |
| In–I | 2.716 | 1 | 0.0016 | 0.0018 | 0.0028 | 0.0040 | 0.0057 | 0.0076 | 94% |
| In–I | 2.716 | 1 | 0.0016 | 0.0019 | 0.0028 | 0.0040 | 0.0058 | 0.0076 | 94% |
| In–I | 2.716 | 1 | 0.0016 | 0.0018 | 0.0028 | 0.0039 | 0.0057 | 0.0076 | 94% |
| In–I | 2.719 | 1 | 0.0016 | 0.0018 | 0.0028 | 0.0040 | 0.0058 | 0.0076 | 94% |
| In–I | 2.719 | 1 | 0.0016 | 0.0018 | 0.0028 | 0.0040 | 0.0057 | 0.0076 | 94% |
| In–I | 2.719 | 1 | 0.0016 | 0.0018 | 0.0028 | 0.0040 | 0.0057 | 0.0076 | 94% |
| In–I | 2.719 | 1 | 0.0016 | 0.0019 | 0.0028 | 0.0040 | 0.0058 | 0.0076 | 94% |
| In–I | 2.720 | 1 | 0.0016 | 0.0019 | 0.0028 | 0.0040 | 0.0058 | 0.0076 | 94% |
| In–I | 2.721 | 1 | 0.0016 | 0.0019 | 0.0028 | 0.0040 | 0.0058 | 0.0077 | 94% |
| In–I | 2.721 | 1 | 0.0016 | 0.0019 | 0.0028 | 0.0040 | 0.0058 | 0.0077 | 94% |
| In–I | 2.723 | 1 | 0.0016 | 0.0019 | 0.0029 | 0.0040 | 0.0058 | 0.0077 | 94% |
| In–I | 2.725 | 1 | 0.0016 | 0.0019 | 0.0029 | 0.0041 | 0.0059 | 0.0078 | 94% |
| In–I | 2.726 | 1 | 0.0016 | 0.0019 | 0.0029 | 0.0041 | 0.0060 | 0.0079 | 95% |
| In–I | 2.728 | 1 | 0.0016 | 0.0019 | 0.0029 | 0.0041 | 0.0060 | 0.0079 | 94% |
| In–I | 2.730 | 1 | 0.0016 | 0.0019 | 0.0029 | 0.0041 | 0.0060 | 0.0079 | 94% |
| Au–I | 2.557 | 1 | 0.0012 | 0.0014 | 0.0021 | 0.0029 | 0.0042 | 0.0056 | 96% |
| Au–I | 2.557 | 1 | 0.0012 | 0.0014 | 0.0021 | 0.0029 | 0.0042 | 0.0055 | 96% |
| Au–I | 2.558 | 1 | 0.0012 | 0.0014 | 0.0021 | 0.0029 | 0.0042 | 0.0056 | 96% |
| Au–I | 2.559 | 1 | 0.0012 | 0.0014 | 0.0021 | 0.0030 | 0.0043 | 0.0057 | 96% |
| Au–I | 2.561 | 1 | 0.0012 | 0.0014 | 0.0022 | 0.0030 | 0.0044 | 0.0058 | 96% |
| Au–I | 2.561 | 1 | 0.0012 | 0.0014 | 0.0021 | 0.0030 | 0.0044 | 0.0058 | 96% |
| Au–I | 2.563 | 1 | 0.0012 | 0.0014 | 0.0022 | 0.0030 | 0.0044 | 0.0058 | 96% |
| Au–I | 2.571 | 1 | 0.0012 | 0.0014 | 0.0022 | 0.0031 | 0.0045 | 0.0059 | 96% |

Where a shell is narrow, a measurement sees its thermal σ² and the static variance of its lengths added together. By kind, and split at any gap of over 0.2 Å, these are:

| Pair | Contacts in the primitive cell | Mean length (Å) | Static variance (Å²) | Thermal σ² at 20 K (Å²) | At 300 K | Range of lengths (Å) | Range of σ² at 300 K |
| --- | --- | --- | --- | --- | --- | --- | --- |
| Li–Ag | 2 | 3.357 | 0.0010 | 0.0131 | 0.0571 | 3.326 to 3.388 | 0.0558 to 0.0583 |
| Li–I | 16 | 2.753 | 0.0004 | 0.0094 | 0.0185 | 2.731 to 2.775 | 0.0169 to 0.0202 |
| Ag–Ag | 1 | 3.085 | 0.0000 | 0.0063 | 0.0550 | 3.085 to 3.085 | 0.0550 to 0.0550 |
| Ag–I | 16 | 2.849 | 0.0013 | 0.0030 | 0.0146 | 2.779 to 2.883 | 0.0099 to 0.0193 |
| Ag–Au from 3.10 Å | 4 | 3.161 | 0.0034 | 0.0109 | 0.1283 | 3.099 to 3.250 | 0.0693 to 0.2190 |
| Ag–Au from 3.64 Å | 4 | 3.728 | 0.0042 | 0.0086 | 0.0952 | 3.638 to 3.821 | 0.0814 to 0.1051 |
| In–I | 16 | 2.721 | 0.0000 | 0.0016 | 0.0040 | 2.715 to 2.730 | 0.0039 to 0.0041 |
| Au–I | 8 | 2.561 | 0.0000 | 0.0012 | 0.0030 | 2.557 to 2.571 | 0.0029 to 0.0031 |

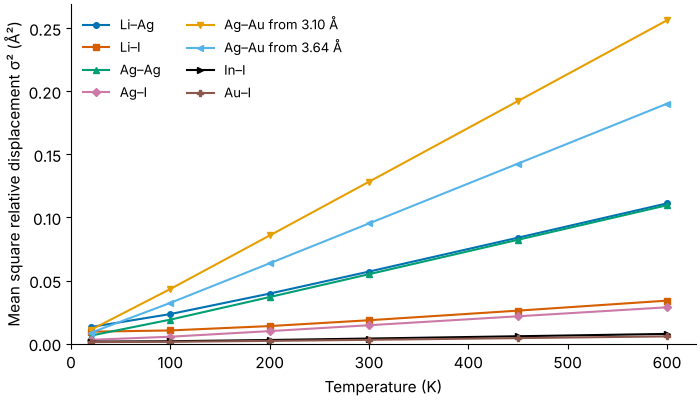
The mean σ² of each kind of near contact in ordering F2-6. A stiff bond has a small value that rises slowly.

#### Pair distribution

Every pair within 13.5 Å adds a Gaussian of variance σ² at its distance. With ρᵢⱼ(r) the pairs of two elements per Å and per atom, each counted from both of its atoms, ρ the atoms per Å³ and w an element's weight, G(r) = Σ wᵢ·wⱼ·ρᵢⱼ(r)/(⟨w⟩²·r) − 4πr·ρ. Here ρ = 1/36.218. For X-rays w is taken as the atomic number, and for neutrons it is the natural element's scattering length in pymatgen's table. That length is negative for Li, whose pairs with the other elements give negative peaks. At 300 K, in 1/Å²:

| r (Å) | X-rays | neutrons |
| --- | --- | --- |
| 1.20 | −0.42 | −0.42 |
| 1.30 | −0.45 | −0.45 |
| 1.40 | −0.49 | −0.49 |
| 1.50 | −0.52 | −0.52 |
| 1.60 | −0.56 | −0.56 |
| 1.70 | −0.59 | −0.59 |
| 1.80 | −0.62 | −0.62 |
| 1.90 | −0.66 | −0.66 |
| 2.00 | −0.69 | −0.69 |
| 2.10 | −0.73 | −0.73 |
| 2.20 | −0.76 | −0.76 |
| 2.30 | −0.79 | −0.79 |
| 2.40 | −0.79 | −0.80 |
| 2.50 | 0.26 | 0.25 |
| 2.60 | 1.10 | 0.97 |
| 2.70 | 1.60 | 1.22 |
| 2.80 | 0.90 | 0.78 |
| 2.90 | −0.03 | 0.07 |
| 3.00 | −0.48 | −0.38 |
| 3.10 | −0.79 | −0.76 |
| 3.20 | −0.90 | −0.93 |
| 3.30 | −0.94 | −1.00 |
| 3.40 | −0.92 | −1.01 |
| 3.50 | −0.86 | −0.94 |
| 3.60 | −0.71 | −0.77 |
| 3.70 | −0.48 | −0.49 |
| 3.80 | −0.17 | −0.13 |
| 3.90 | 0.16 | 0.25 |
| 4.00 | 0.49 | 0.62 |
| 4.10 | 0.82 | 0.96 |
| 4.20 | 1.11 | 1.26 |
| 4.30 | 1.32 | 1.48 |
| 4.40 | 1.41 | 1.58 |
| 4.50 | 1.34 | 1.49 |
| 4.60 | 1.09 | 1.21 |
| 4.70 | 0.75 | 0.81 |
| 4.80 | 0.43 | 0.43 |
| 4.90 | 0.19 | 0.14 |
| 5.00 | 0.07 | −0.02 |
| 5.10 | 0.08 | −0.02 |
| 5.20 | −0.21 | −0.33 |
| 5.30 | −0.51 | −0.62 |
| 5.40 | −0.68 | −0.77 |
| 5.50 | −0.78 | −0.84 |
| 5.60 | −0.80 | −0.84 |
| 5.70 | −0.76 | −0.76 |
| 5.80 | −0.67 | −0.64 |
| 5.90 | −0.57 | −0.53 |
| 6.00 | −0.47 | −0.42 |
| 6.10 | −0.38 | −0.34 |
| 6.20 | −0.28 | −0.26 |
| 6.30 | −0.16 | −0.18 |
| 6.40 | −0.03 | −0.09 |
| 6.50 | 0.07 | −0.03 |
| 6.60 | 0.09 | −0.04 |
| 6.70 | 0.01 | −0.13 |
| 6.80 | −0.16 | −0.29 |
| 6.90 | −0.35 | −0.45 |
| 7.00 | −0.49 | −0.55 |
| 7.10 | −0.52 | −0.53 |
| 7.20 | −0.39 | −0.36 |
| 7.30 | −0.13 | −0.05 |
| 7.40 | 0.22 | 0.33 |
| 7.50 | 0.57 | 0.70 |
| 7.60 | 0.84 | 0.98 |
| 7.70 | 0.99 | 1.10 |
| 7.80 | 1.00 | 1.08 |
| 7.90 | 0.89 | 0.92 |
| 8.00 | 0.70 | 0.69 |

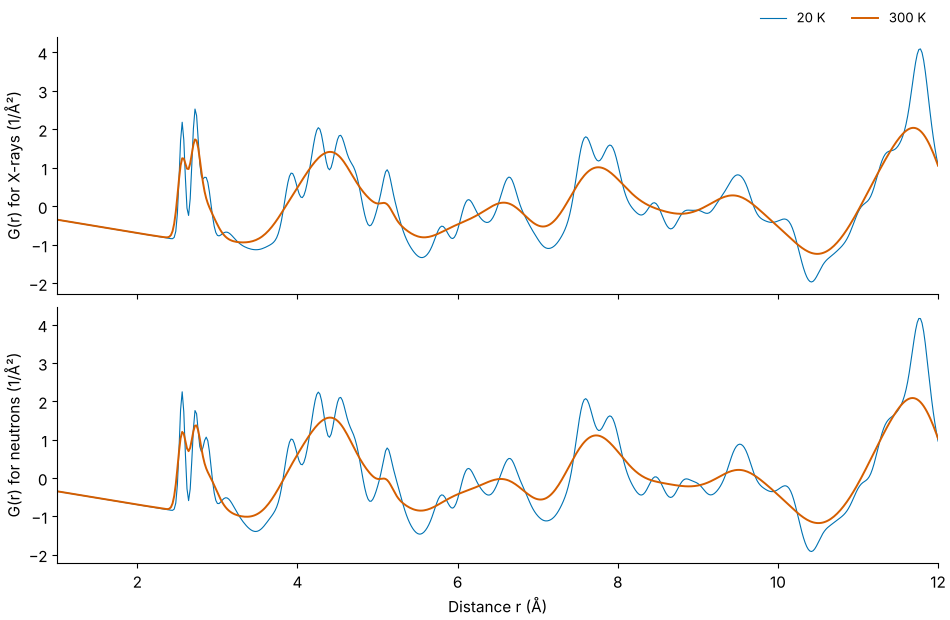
The reduced pair distribution function of ordering F2-6 at 20 and 300 K, weighted for X-rays and for neutrons. The peaks' widths come from harmonic vibration alone, with no instrument's blur.

#### Kinetic energies and isotopes

An atom's kinetic energy K is half of its share of every mode's energy, and its mean force constant is its mass times its mean square angular frequency. K exceeds the classical 3kT/2 by an amount that, when hot, goes as the force constant over the mass, so among one element's sites the stiffest draws the heavy isotopes most. Modes too soft to count elsewhere are given their classical energy here. For a nominal isotope one unit heavier than the element's mean mass m, whether or not it has one, ln β = (K/kT − 3/2)/(m + 1), to first order in the mass. For the first site below at 300 K that is (44.399/25.852 − 1.5)/(6.94 + 1) = 27.38×10⁻³. Between two phases at equilibrium the difference of their 1000 ln β is the vibrational part of the fractionation, per thousand. In the heaviest elements the nucleus's size matters more.

| Element | Atoms | Nearest neighbour (Å) | K at 20 K (meV) | K at 300 K | K at 600 K | Force constant (N/m) | 1000 ln β at 300 K | At 600 K |
| --- | --- | --- | --- | --- | --- | --- | --- | --- |
| Li | 1 | 2.731 | 25.562 | 44.399 | 80.432 | 32 | 27.38 | 7.01 |
| Li | 1 | 2.732 | 25.433 | 44.351 | 80.407 | 32 | 27.15 | 6.95 |
| Li | 1 | 2.731 | 25.691 | 44.473 | 80.472 | 32 | 27.75 | 7.10 |
| Li | 1 | 2.734 | 25.510 | 44.401 | 80.434 | 32 | 27.40 | 7.01 |
| Ag | 1 | 2.779 | 6.649 | 39.233 | 77.785 | 39 | 0.16 | 0.04 |
| Ag | 1 | 2.781 | 6.596 | 39.229 | 77.782 | 39 | 0.16 | 0.04 |
| Ag | 1 | 2.804 | 6.645 | 39.226 | 77.781 | 38 | 0.16 | 0.04 |
| Ag | 1 | 2.791 | 6.720 | 39.237 | 77.786 | 39 | 0.16 | 0.04 |
| In | 1 | 2.716 | 11.932 | 40.336 | 78.343 | 144 | 0.52 | 0.13 |
| In | 1 | 2.716 | 11.950 | 40.341 | 78.345 | 144 | 0.52 | 0.13 |
| In | 1 | 2.715 | 11.961 | 40.344 | 78.347 | 144 | 0.52 | 0.13 |
| In | 1 | 2.716 | 11.949 | 40.341 | 78.345 | 144 | 0.52 | 0.13 |
| I | 1 | 2.571 | 8.333 | 39.565 | 77.952 | 80 | 0.24 | 0.06 |
| I | 1 | 2.561 | 8.789 | 39.634 | 77.987 | 87 | 0.26 | 0.07 |
| I | 1 | 2.557 | 8.446 | 39.607 | 77.974 | 84 | 0.25 | 0.06 |
| I | 1 | 2.561 | 7.952 | 39.548 | 77.944 | 78 | 0.23 | 0.06 |
| I | 1 | 2.728 | 7.715 | 39.452 | 77.895 | 68 | 0.20 | 0.05 |
| I | 1 | 2.716 | 7.329 | 39.398 | 77.868 | 63 | 0.19 | 0.05 |
| I | 1 | 2.723 | 6.872 | 39.357 | 77.848 | 59 | 0.18 | 0.04 |
| I | 1 | 2.720 | 6.982 | 39.371 | 77.855 | 60 | 0.18 | 0.05 |
| I | 1 | 2.719 | 6.899 | 39.365 | 77.852 | 60 | 0.18 | 0.04 |
| I | 1 | 2.730 | 7.702 | 39.451 | 77.895 | 68 | 0.20 | 0.05 |
| I | 1 | 2.719 | 6.910 | 39.365 | 77.852 | 60 | 0.18 | 0.04 |
| I | 1 | 2.716 | 7.374 | 39.400 | 77.869 | 63 | 0.19 | 0.05 |
| I | 1 | 2.563 | 8.865 | 39.630 | 77.985 | 86 | 0.26 | 0.06 |
| I | 1 | 2.559 | 8.366 | 39.594 | 77.967 | 83 | 0.25 | 0.06 |
| I | 1 | 2.557 | 8.018 | 39.563 | 77.952 | 80 | 0.24 | 0.06 |
| I | 1 | 2.558 | 8.398 | 39.592 | 77.966 | 83 | 0.25 | 0.06 |
| I | 1 | 2.725 | 7.682 | 39.449 | 77.894 | 68 | 0.20 | 0.05 |
| I | 1 | 2.715 | 7.366 | 39.404 | 77.871 | 63 | 0.19 | 0.05 |
| I | 1 | 2.721 | 6.906 | 39.362 | 77.850 | 59 | 0.18 | 0.04 |
| I | 1 | 2.719 | 6.951 | 39.371 | 77.855 | 60 | 0.18 | 0.05 |
| I | 1 | 2.716 | 7.425 | 39.414 | 77.876 | 65 | 0.19 | 0.05 |
| I | 1 | 2.721 | 6.932 | 39.364 | 77.851 | 60 | 0.18 | 0.04 |
| I | 1 | 2.726 | 7.576 | 39.432 | 77.885 | 66 | 0.20 | 0.05 |
| I | 1 | 2.719 | 6.965 | 39.370 | 77.854 | 60 | 0.18 | 0.05 |
| Au | 1 | 2.557 | 6.480 | 39.405 | 77.873 | 99 | 0.12 | 0.03 |
| Au | 1 | 2.561 | 6.537 | 39.397 | 77.869 | 98 | 0.12 | 0.03 |
| Au | 1 | 2.557 | 6.547 | 39.413 | 77.877 | 101 | 0.12 | 0.03 |
| Au | 1 | 2.559 | 6.487 | 39.399 | 77.870 | 98 | 0.12 | 0.03 |

### Ordering F2-1

The phonons are the learned potential's, from a supercell of 160 atoms and a mesh of 14×8×8 wave vectors. Distances are those of its static structure, with no thermal expansion.

#### Near contacts

Each row is a set of contacts that symmetry makes equal, in the first shell of its two elements. Two elements are listed if their shortest distance is within 1.25 times the larger of their nearest-neighbour distances. A shell ends at the widest gap in their distances that begins within 1.35 times the shortest. σ² is in Å². The last column is the share of the two atoms' separate motion at 300 K that their moving together removes.

| Pair | Length (Å) | In the primitive cell | σ² at 20 K | σ² at 100 K | σ² at 200 K | σ² at 300 K | σ² at 450 K | σ² at 600 K | Correlation |
| --- | --- | --- | --- | --- | --- | --- | --- | --- | --- |
| Li–I | 2.732 | 2 | 0.0091 | 0.0099 | 0.0129 | 0.0171 | 0.0240 | 0.0313 | 81% |
| Li–I | 2.737 | 2 | 0.0091 | 0.0099 | 0.0130 | 0.0172 | 0.0242 | 0.0315 | 80% |
| Li–I | 2.766 | 2 | 0.0097 | 0.0108 | 0.0145 | 0.0194 | 0.0274 | 0.0358 | 78% |
| Li–I | 2.776 | 2 | 0.0099 | 0.0110 | 0.0150 | 0.0201 | 0.0285 | 0.0372 | 77% |
| Ag–Ag | 3.065 | 1 | 0.0057 | 0.0161 | 0.0311 | 0.0463 | 0.0692 | 0.0922 | 43% |
| Ag–I | 2.794 | 2 | 0.0026 | 0.0041 | 0.0071 | 0.0104 | 0.0154 | 0.0205 | 87% |
| Ag–I | 2.873 | 2 | 0.0031 | 0.0058 | 0.0107 | 0.0157 | 0.0234 | 0.0311 | 81% |
| Ag–I | 2.875 | 2 | 0.0030 | 0.0054 | 0.0098 | 0.0145 | 0.0215 | 0.0286 | 81% |
| Ag–I | 2.881 | 2 | 0.0032 | 0.0060 | 0.0110 | 0.0162 | 0.0241 | 0.0320 | 83% |
| Ag–Au | 3.096 | 2 | 0.0063 | 0.0209 | 0.0410 | 0.0612 | 0.0916 | 0.1221 | 34% |
| Ag–Au | 3.750 | 2 | 0.0070 | 0.0242 | 0.0476 | 0.0712 | 0.1066 | 0.1420 | 23% |
| In–I | 2.716 | 2 | 0.0016 | 0.0018 | 0.0028 | 0.0039 | 0.0057 | 0.0076 | 94% |
| In–I | 2.719 | 2 | 0.0016 | 0.0018 | 0.0028 | 0.0039 | 0.0057 | 0.0076 | 93% |
| In–I | 2.724 | 2 | 0.0016 | 0.0019 | 0.0029 | 0.0040 | 0.0059 | 0.0077 | 93% |
| In–I | 2.725 | 2 | 0.0016 | 0.0019 | 0.0029 | 0.0041 | 0.0059 | 0.0078 | 94% |
| Au–I | 2.557 | 1 | 0.0012 | 0.0014 | 0.0021 | 0.0029 | 0.0042 | 0.0055 | 95% |
| Au–I | 2.557 | 1 | 0.0012 | 0.0014 | 0.0021 | 0.0029 | 0.0042 | 0.0055 | 96% |
| Au–I | 2.562 | 1 | 0.0012 | 0.0014 | 0.0022 | 0.0030 | 0.0044 | 0.0058 | 96% |
| Au–I | 2.571 | 1 | 0.0012 | 0.0014 | 0.0022 | 0.0031 | 0.0045 | 0.0060 | 96% |

Where a shell is narrow, a measurement sees its thermal σ² and the static variance of its lengths added together. By kind, and split at any gap of over 0.2 Å, these are:

| Pair | Contacts in the primitive cell | Mean length (Å) | Static variance (Å²) | Thermal σ² at 20 K (Å²) | At 300 K | Range of lengths (Å) | Range of σ² at 300 K |
| --- | --- | --- | --- | --- | --- | --- | --- |
| Li–I | 8 | 2.753 | 0.0003 | 0.0094 | 0.0184 | 2.732 to 2.776 | 0.0171 to 0.0201 |
| Ag–Ag | 1 | 3.065 | 0.0000 | 0.0057 | 0.0463 | 3.065 to 3.065 | 0.0463 to 0.0463 |
| Ag–I | 8 | 2.856 | 0.0013 | 0.0030 | 0.0142 | 2.794 to 2.881 | 0.0104 to 0.0162 |
| Ag–Au from 3.10 Å | 2 | 3.096 | 0.0000 | 0.0063 | 0.0612 | 3.096 to 3.096 | 0.0612 to 0.0612 |
| Ag–Au from 3.75 Å | 2 | 3.750 | 0.0000 | 0.0070 | 0.0712 | 3.750 to 3.750 | 0.0712 to 0.0712 |
| In–I | 8 | 2.721 | 0.0000 | 0.0016 | 0.0040 | 2.716 to 2.725 | 0.0039 to 0.0041 |
| Au–I | 4 | 2.562 | 0.0000 | 0.0012 | 0.0030 | 2.557 to 2.571 | 0.0029 to 0.0031 |

#### Pair distribution

Every pair within 13.5 Å adds a Gaussian of variance σ² at its distance. With ρᵢⱼ(r) the pairs of two elements per Å and per atom, each counted from both of its atoms, ρ the atoms per Å³ and w an element's weight, G(r) = Σ wᵢ·wⱼ·ρᵢⱼ(r)/(⟨w⟩²·r) − 4πr·ρ. Here ρ = 1/36.206. For X-rays w is taken as the atomic number, and for neutrons it is the natural element's scattering length in pymatgen's table. That length is negative for Li, whose pairs with the other elements give negative peaks. At 300 K, in 1/Å²:

| r (Å) | X-rays | neutrons |
| --- | --- | --- |
| 1.20 | −0.42 | −0.42 |
| 1.30 | −0.45 | −0.45 |
| 1.40 | −0.49 | −0.49 |
| 1.50 | −0.52 | −0.52 |
| 1.60 | −0.56 | −0.56 |
| 1.70 | −0.59 | −0.59 |
| 1.80 | −0.62 | −0.62 |
| 1.90 | −0.66 | −0.66 |
| 2.00 | −0.69 | −0.69 |
| 2.10 | −0.73 | −0.73 |
| 2.20 | −0.76 | −0.76 |
| 2.30 | −0.80 | −0.80 |
| 2.40 | −0.80 | −0.81 |
| 2.50 | 0.23 | 0.21 |
| 2.60 | 1.09 | 0.94 |
| 2.70 | 1.58 | 1.19 |
| 2.80 | 0.92 | 0.81 |
| 2.90 | 0.04 | 0.18 |
| 3.00 | −0.39 | −0.24 |
| 3.10 | −0.72 | −0.63 |
| 3.20 | −0.87 | −0.84 |
| 3.30 | −0.93 | −0.95 |
| 3.40 | −0.94 | −0.99 |
| 3.50 | −0.87 | −0.94 |
| 3.60 | −0.72 | −0.76 |
| 3.70 | −0.47 | −0.48 |
| 3.80 | −0.17 | −0.12 |
| 3.90 | 0.15 | 0.24 |
| 4.00 | 0.47 | 0.59 |
| 4.10 | 0.79 | 0.93 |
| 4.20 | 1.10 | 1.25 |
| 4.30 | 1.32 | 1.48 |
| 4.40 | 1.40 | 1.55 |
| 4.50 | 1.30 | 1.43 |
| 4.60 | 1.04 | 1.14 |
| 4.70 | 0.70 | 0.74 |
| 4.80 | 0.40 | 0.38 |
| 4.90 | 0.18 | 0.12 |
| 5.00 | 0.09 | 0.01 |
| 5.10 | 0.13 | 0.06 |
| 5.20 | −0.13 | −0.21 |
| 5.30 | −0.44 | −0.51 |
| 5.40 | −0.63 | −0.69 |
| 5.50 | −0.76 | −0.81 |
| 5.60 | −0.82 | −0.84 |
| 5.70 | −0.79 | −0.77 |
| 5.80 | −0.70 | −0.65 |
| 5.90 | −0.58 | −0.51 |
| 6.00 | −0.46 | −0.38 |
| 6.10 | −0.35 | −0.28 |
| 6.20 | −0.25 | −0.20 |
| 6.30 | −0.13 | −0.11 |
| 6.40 | −0.01 | −0.04 |
| 6.50 | 0.08 | 0.00 |
| 6.60 | 0.10 | −0.02 |
| 6.70 | 0.02 | −0.13 |
| 6.80 | −0.16 | −0.30 |
| 6.90 | −0.37 | −0.50 |
| 7.00 | −0.53 | −0.64 |
| 7.10 | −0.58 | −0.65 |
| 7.20 | −0.46 | −0.49 |
| 7.30 | −0.20 | −0.18 |
| 7.40 | 0.16 | 0.21 |
| 7.50 | 0.53 | 0.61 |
| 7.60 | 0.83 | 0.92 |
| 7.70 | 1.02 | 1.09 |
| 7.80 | 1.06 | 1.10 |
| 7.90 | 0.96 | 0.98 |
| 8.00 | 0.76 | 0.75 |

#### Kinetic energies and isotopes

An atom's kinetic energy K is half of its share of every mode's energy, and its mean force constant is its mass times its mean square angular frequency. K exceeds the classical 3kT/2 by an amount that, when hot, goes as the force constant over the mass, so among one element's sites the stiffest draws the heavy isotopes most. Modes too soft to count elsewhere are given their classical energy here. For a nominal isotope one unit heavier than the element's mean mass m, whether or not it has one, ln β = (K/kT − 3/2)/(m + 1), to first order in the mass. For the first site below at 300 K that is (44.420/25.852 − 1.5)/(6.94 + 1) = 27.49×10⁻³. Between two phases at equilibrium the difference of their 1000 ln β is the vibrational part of the fractionation, per thousand. In the heaviest elements the nucleus's size matters more.

| Element | Atoms | Nearest neighbour (Å) | K at 20 K (meV) | K at 300 K | K at 600 K | Force constant (N/m) | 1000 ln β at 300 K | At 600 K |
| --- | --- | --- | --- | --- | --- | --- | --- | --- |
| Li | 2 | 2.732 | 25.561 | 44.420 | 80.444 | 32 | 27.49 | 7.03 |
| Ag | 2 | 2.794 | 6.727 | 39.236 | 77.786 | 39 | 0.16 | 0.04 |
| In | 2 | 2.716 | 11.944 | 40.339 | 78.344 | 144 | 0.52 | 0.13 |
| I | 1 | 2.557 | 7.947 | 39.554 | 77.947 | 79 | 0.23 | 0.06 |
| I | 1 | 2.557 | 8.041 | 39.567 | 77.954 | 80 | 0.24 | 0.06 |
| I | 1 | 2.562 | 8.736 | 39.626 | 77.983 | 86 | 0.26 | 0.06 |
| I | 1 | 2.571 | 8.811 | 39.613 | 77.976 | 85 | 0.25 | 0.06 |
| I | 2 | 2.724 | 6.902 | 39.359 | 77.849 | 59 | 0.18 | 0.04 |
| I | 2 | 2.719 | 6.939 | 39.370 | 77.854 | 60 | 0.18 | 0.05 |
| I | 2 | 2.725 | 7.649 | 39.443 | 77.890 | 67 | 0.20 | 0.05 |
| I | 2 | 2.716 | 7.355 | 39.398 | 77.868 | 63 | 0.19 | 0.05 |
| Au | 1 | 2.562 | 6.554 | 39.397 | 77.869 | 98 | 0.12 | 0.03 |
| Au | 1 | 2.557 | 6.546 | 39.415 | 77.878 | 101 | 0.12 | 0.03 |

### Limits

As a test, six supercells were drawn from the harmonic phonons' own distribution of displacements, with zero-point motion. This is the rms force that the harmonic constants miss in them, as a share of the whole, at the first of 100, 300 and 600 K where it passes 40%. A large share need not shift an element's mean frequency much.

| T (K) | All atoms of ordering F2-6 | Li | Ag | In | I | Au |
| --- | --- | --- | --- | --- | --- | --- |
| 100 | 27% | 28% | 53% | 18% | 23% | 32% |
| 300 | 65% | 44% | 92% | 28% | 38% | 84% |

| T (K) | All atoms of ordering F2-1 | Li | Ag | In | I | Au |
| --- | --- | --- | --- | --- | --- | --- |
| 300 | 44% | 38% | 68% | 29% | 37% | 61% |

The motion is harmonic, so the peaks are symmetric. These values have no error bar of their own. With the force constants interpolated between the supercell's own wave vectors, ordering F2-6 has imaginary modes down to 0.12i THz, which are left out of any sum that meets them. At q = (1/2, 1/2, 0) in the conventional cell's reciprocal axes, interpolation gives 0.11i THz, and a supercell that holds that wave vector gives 0.32 THz. So that mode is an artefact of the interpolation. In ordering F2-6 65% of the rms force at 300 K isn't harmonic, so its values at that temperature and above are rough. For Ag in ordering F2-6 53% of the rms force isn't harmonic at 100 K, so that element's motion is rough from there. In ordering F2-1 44% of the rms force at 300 K isn't harmonic, so its values at that temperature and above are rough. No separate long-range electric term is added to the phonons, so the splitting of longitudinal from transverse optical modes is missing at Γ and rough near it. Neutrons are strongly absorbed by natural In, and that absorption is left out.

## Optical properties of LiInAgAuI6 in polymorph F2

Values are for ordering F2-6 (P1) alone. It stands for 87% of this polymorph's weight at 300 K, which includes any orderings that have no DFT of their own.

#### Set-up

The cell has 40 atoms, and these vectors in Å, which fix the axes x, y and z and all fractional coordinates: a₁ = (11.8919, 0.0306, 0.1124); a₂ = (-3.6606, 11.4075, 0.0965); a₃ = (-2.9535, -4.3382, 10.8969). The ground state is that of r²SCAN+rVV10 in VASP, at 600 eV on a 2×2×2 mesh, with 384 valence electrons.

```
       N       E                     dE             d eps       ncg     rms          rms(c)
DAV:   1    -0.984970019927E+03   -0.98497E+03   -0.99532E+00  6570   0.154E+01    0.102E+01
DAV:   2    -0.985012294573E+03   -0.42275E-01   -0.88621E-01  7680   0.674E+00    0.613E+00
DAV:   3    -0.985013055293E+03   -0.76072E-03   -0.15488E-01  7620   0.273E+00    0.228E+00
DAV:   4    -0.985014973085E+03   -0.19178E-02   -0.31390E-02  7530   0.122E+00    0.573E-01
DAV:   5    -0.985014837697E+03    0.13539E-03   -0.10582E-02  7530   0.736E-01    0.376E-01
DAV:   6    -0.985015001604E+03   -0.16391E-03   -0.20678E-03  7350   0.368E-01    0.143E-01
DAV:   7    -0.985015050313E+03   -0.48709E-04   -0.33215E-04  7485   0.130E-01    0.719E-02
DAV:   8    -0.985015058618E+03   -0.83052E-05   -0.19034E-04  5715   0.133E-01    0.422E-02
DAV:   9    -0.985015065739E+03   -0.71213E-05   -0.99477E-05  5325   0.417E-02
   1 F= -.98501507E+03 E0= -.98501507E+03  d E =-.112282E-70
```

Its density was then held while many empty bands were found on other meshes. ε₂ is the sum of the squared dipoles of all the vertical transitions at each energy, broadened by Gaussians of 0.1 eV, since tetrahedra need too much memory in so large a cell. This treats electrons and holes as independent, so it has no excitons, no local fields and no transitions that need a phonon. These are the optical run's main settings.

```
ENCUT = 600
NBANDS = 599
ISMEAR = 0
SIGMA = 0.1
METAGGA = R2SCAN
LUSE_VDW = True
BPARAM = 11.95
CPARAM = 0.0093
ICHARG = 11
LOPTICS = True
OMEGAMAX = 120
NEDOS = 12001
CSHIFT = 1e-06
```

#### Convergence

Both meshes are moved off Γ by half a step, along each axis that has more than one point. A point that lies right on a light band's edge gives that edge too much weight, and here the edge is at Γ.

On the 2×2×1 mesh VASP's real part begins with the static tensor:

```
  frequency dependent      REAL DIELECTRIC FUNCTION (independent particle, no local field effects) density-density
     E(ev)        X           Y           Z
    0.000000    4.635322    4.753925    4.849400
```

On the 3×3×2 mesh VASP's real part begins with the static tensor:

```
  frequency dependent      REAL DIELECTRIC FUNCTION (independent particle, no local field effects) density-density
     E(ev)        X           Y           Z
    0.000000    4.645997    4.753322    4.799960
```

| Mesh | Distinct points | Bands | Complete to (eV) | Least direct gap (eV) | ε₁(0) along x | Along y | Along z | Mean |
| --- | --- | --- | --- | --- | --- | --- | --- | --- |
| 2×2×1 | 2 | 600 | 23.63 | 2.561 | 4.635 | 4.753 | 4.849 | 4.745 |
| 3×3×2 | 9 | 600 | 23.57 | 2.518 | 4.645 | 4.753 | 4.799 | 4.732 |

A run is complete up to its top band's lowest level, measured from the valence top. VASP rounds the number of bands up to suit its processors, so two meshes can have unlike numbers. The finer mesh is the one used from here on. As a check, the static limit was also summed directly from the dipoles at the mesh's points, as ε = 1 + (8π e²/V) Σ w r²/ΔE, where r² is the squared dipole as a mean over x, y and z, with e² = 14.400 eV Å, V = 1490.00 Å³ and w each point's weight with its spins. That gives 4.732, against 4.733 from VASP. Up to 21 eV, where both runs are complete, this sum is 4.707 on the coarser mesh and 4.694 on the finer. The table shows how this sum and the oscillator strengths build up with the transitions' energy.

| Up to (eV) | ε₁(0) so far | Electrons' worth of strength |
| --- | --- | --- |
| 3 | 1.134 | 1.14 |
| 4 | 1.450 | 5.45 |
| 5 | 1.972 | 17.05 |
| 6 | 2.694 | 40.88 |
| 7 | 3.252 | 65.99 |
| 8 | 3.678 | 91.75 |
| 9 | 3.994 | 116.27 |
| 10 | 4.210 | 137.20 |
| 12 | 4.442 | 166.83 |
| 14 | 4.551 | 186.48 |
| 16 | 4.619 | 202.91 |
| 18 | 4.658 | 215.00 |
| 20 | 4.684 | 224.96 |
| 22 | 4.702 | 233.71 |
| 24 | 4.715 | 241.37 |
| 26 | 4.723 | 246.30 |
| 28 | 4.725 | 248.03 |
| 30 | 4.726 | 249.09 |
| all | 4.732 | 262.97 |

A complete set of bands would give about the cell's 384 electrons, so 121 are missing, all in transitions above 23.57 eV. One electron's strength at the energy ΔE adds (4π e² ħ²/mV)/ΔE² = 0.93 eV²/ΔE² to the static permittivity. So the permittivity here is too low, by at most 121 × 0.93/23.57² = 0.20, and by less as far as those transitions lie higher.

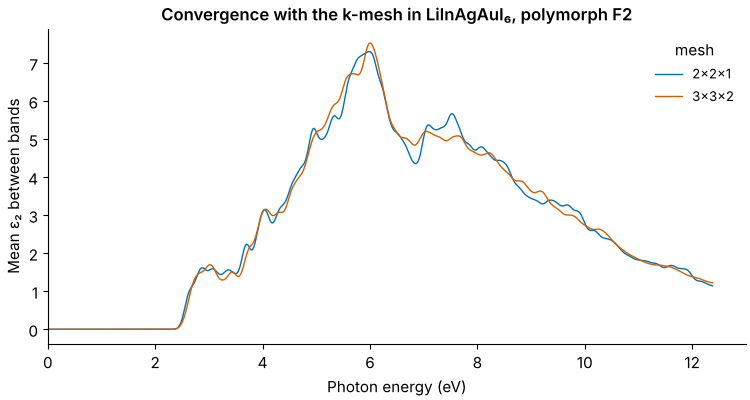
The mean ε₂ of transitions between bands on each k-mesh, as calculated, with no shift and no further smoothing.

#### The gap

The band edges were sought on the finer mesh and in a further run at the held density, at Γ and at the band edges' own points. These are VASP's levels in eV round the gap, where the edges and the least direct gap lie.

```
 k-point     6 :      -0.1667    0.5000    0.2500
  band No.  band energies     occupation
    191       1.4865      2.00000
    192       1.5948      2.00000
    193       4.2339      0.00000
    194       4.2524      0.00000
 k-point     3 :       0.0000    0.0000    0.0000
  band No.  band energies     occupation
    191       1.5340      2.00000
    192       1.5611      2.00000
    193       3.9438      0.00000
    194       4.2338      0.00000
```

So r²SCAN+rVV10 has the valence top at (-0.167, 0.5, 0.25) and the conduction bottom at Γ, and its gap is 3.9438 − 1.5948 = 2.349 eV. The least direct gap is 2.383 eV, at Γ.

A semilocal functional tends to make gaps too narrow, so the levels were calculated again in the hybrid HSE06. A gap needs fewer k-points than a spectrum does. It was run at 500 eV on a 2×2×1 mesh, with the band edges' own points added at no weight where the mesh lacks them. r²SCAN was run first with the same settings and no rVV10, to give the starting orbitals and a gap to compare with.

```
 k-point     3 :       0.0000    0.5000    0.0000
  band No.  band energies     occupation
    191       1.5266      2.00000
    192       1.5910      2.00000
    193       4.2248      0.00000
    194       4.2423      0.00000
 k-point     1 :       0.0000    0.0000    0.0000
  band No.  band energies     occupation
    191       1.5407      2.00000
    192       1.5688      2.00000
    193       3.9729      0.00000
    194       4.2473      0.00000
```

Its gap is 3.9729 − 1.5910 = 2.382 eV, and its least direct gap among these few points 2.404 eV. The hybrid then took these settings and cycles.

```
ENCUT = 500
NBANDS = 225
GGA = PE
LHFCALC = True
HFSCREEN = 0.20787
PRECFOCK = Fast
```

```
       N       E                     dE             d eps       ncg     rms          rms(c)
DAV:   1    -0.100089026230E+03   -0.10009E+03   -0.47874E+00  3030   0.200E+01    0.920E+00
DAV:   2    -0.100238627583E+03   -0.14960E+00   -0.13185E+00  3540   0.570E+00    0.688E+00
DAV:   3    -0.100247728572E+03   -0.91010E-02   -0.13179E-01  3390   0.202E+00    0.500E+00
DAV:   4    -0.100246224257E+03    0.15043E-02   -0.30547E-02  3390   0.120E+00    0.365E+00
DAV:   5    -0.100245318604E+03    0.90565E-03   -0.83424E-03  2220   0.638E-01    0.262E+00
DAV:   6    -0.100244983077E+03    0.33553E-03   -0.43672E-03  2055   0.426E-01    0.201E+00
DAV:   7    -0.100244774113E+03    0.20896E-03   -0.66028E-04  1260   0.336E-01
   1 F= -.10024477E+03 E0= -.10024477E+03  d E =-.660269E-25
```

These are its levels at every point that was run.

```
 k-point     1 :       0.0000    0.0000    0.0000
  band No.  band energies     occupation
    191       1.0939      2.00000
    192       1.1380      2.00000
    193       4.1419      0.00000
    194       4.4727      0.00000
 k-point     2 :       0.5000    0.0000    0.0000
  band No.  band energies     occupation
    191       1.0479      2.00000
    192       1.1271      2.00000
    193       4.4552      0.00000
    194       4.4732      0.00000
 k-point     3 :       0.0000    0.5000    0.0000
  band No.  band energies     occupation
    191       1.0756      2.00000
    192       1.1501      2.00000
    193       4.4392      0.00000
    194       4.4575      0.00000
 k-point     4 :       0.5000    0.5000    0.0000
  band No.  band energies     occupation
    191       1.0116      2.00000
    192       1.0894      2.00000
    193       4.4912      0.00000
    194       4.4976      0.00000
```

The valence top lies at (0, 0.5, 0) and the conduction bottom at Γ, so the gap is 4.1419 − 1.1501 = 2.992 eV. Among these points the least direct gap is 3.004 eV, at Γ. At the same settings the hybrid thus changes the gap by +0.610 eV. Those settings, with no rVV10, a lower cutoff and fewer points, take the gap from r²SCAN+rVV10's 2.349 to 2.382 eV, which no error bar here covers. Against the gap of the spectrum's own bands, HSE06's lies 2.9918 − 2.3490 = 0.6428 eV higher. Moving all their empty levels up by that puts their least direct gap at 2.383 + 0.643 = 3.03 eV.

For an error bar both were run again on a 1×1×1 mesh. First r²SCAN, then HSE06:

```
 k-point     2 :       0.0000    0.5000    0.0000
  band No.  band energies     occupation
    191       1.5272      2.00000
    192       1.5862      2.00000
    193       4.2221      0.00000
    194       4.2400      0.00000
 k-point     1 :       0.0000    0.0000    0.0000
  band No.  band energies     occupation
    191       1.5371      2.00000
    192       1.5655      2.00000
    193       3.9703      0.00000
    194       4.2443      0.00000
```

```
 k-point     2 :       0.0000    0.5000    0.0000
  band No.  band energies     occupation
    191       1.0751      2.00000
    192       1.1482      2.00000
    193       4.4362      0.00000
    194       4.4551      0.00000
 k-point     1 :       0.0000    0.0000    0.0000
  band No.  band energies     occupation
    191       1.0860      2.00000
    192       1.1337      2.00000
    193       4.1487      0.00000
    194       4.4736      0.00000
```

Here the gaps are 3.9703 − 1.5862 = 2.384 eV and 4.1487 − 1.1482 = 3.000 eV, so the hybrid's change is +0.616 eV. HSE06's gaps on the two meshes differ by |2.9918 − 3.0005| = 0.0087 eV.

Heavy atoms' orbitals make up part of the band edges, so r²SCAN was also run with spinors and spin–orbit coupling, self-consistently on a 1×1×1 mesh with the band edges' own points added. These are the edges without the coupling, and then with it, where each level holds one electron.

```
 k-point     2 :       0.0000    0.5000    0.0000
  band No.  band energies     occupation
    191       1.5272      2.00000
    192       1.5862      2.00000
    193       4.2220      0.00000
    194       4.2399      0.00000
 k-point     1 :       0.0000    0.0000    0.0000
  band No.  band energies     occupation
    191       1.5371      2.00000
    192       1.5655      2.00000
    193       3.9702      0.00000
    194       4.2442      0.00000
```

```
 k-point     1 :       0.0000    0.0000    0.0000
  band No.  band energies     occupation
    381       1.6268      1.00000
    382       1.6268      1.00000
    383       1.7631      1.00000
    384       1.7631      1.00000
    385       3.9908      0.00000
    386       3.9908      0.00000
    387       4.2669      0.00000
    388       4.2669      0.00000
```

The gap goes from 3.9702 − 1.5862 = 2.384 eV to 3.9908 − 1.7631 = 2.228 eV, a change of -0.156 eV. Added to HSE06's gap, that gives 2.84 eV. The spectrum below leaves the coupling out.

#### Which transitions are allowed

A transition's oscillator strength along an axis is f = ΔE |r|² / (ħ²/2m), with r the dipole between its two states, read from VASP's file WAVEDER. It is added up over degenerate levels, for one spin. ħ²/2m is 3.810 eV Å². Here and below, physical constants are CODATA's. V1 is the highest filled band and C1 the lowest empty one. Here a transition counts as allowed if f reaches 0.05 along some axis, as forbidden if it stays under 0.001, and as weak in between. These are the lowest at the points of the further run, among those from at most the 11 highest filled bands to at most the 7 lowest empty ones, with r²SCAN+rVV10's own energies.

At (-0.167, -0.167, 0.25):

| ΔE (eV) | From | To | r² along x, y, z (Å²) | f along x | f along y | f along z | Kind |
| --- | --- | --- | --- | --- | --- | --- | --- |
| 2.518 | V1 (I p 58%, Ag d 23% and Au d 15%) | C1 (In s 45% and I p 40%) | 0.0255, 0.0082, 0.1727 | 0.0169 | 0.0054 | 0.1141 | allowed |
| 2.581 | V2 (I p 62%, Ag d 24% and Au d 12%) | C1 (In s 45% and I p 40%) | 0.1976, 0.0800, 0.1310 | 0.1339 | 0.0542 | 0.0887 | allowed |
| 2.668 | V3 (I p 63%, Ag d 22% and Au d 12%) | C1 (In s 45% and I p 40%) | 0.1941, 0.1390, 0.2205 | 0.1359 | 0.0973 | 0.1544 | allowed |
| 2.678 | V1 (I p 58%, Ag d 23% and Au d 15%) | C2 (In s 50% and I p 41%) | 0.0389, 0.0432, 0.0225 | 0.0273 | 0.0304 | 0.0158 | weak |
| 2.715 | V1 (I p 58%, Ag d 23% and Au d 15%) | C3 (In s 50% and I p 42%) | 0.0871, 0.0652, 0.0202 | 0.0621 | 0.0464 | 0.0144 | allowed |
| 2.736 | V1 (I p 58%, Ag d 23% and Au d 15%) | C4 (In s 49% and I p 42%) | 0.0591, 0.0346, 0.0157 | 0.0425 | 0.0248 | 0.0113 | weak |
| 2.741 | V2 (I p 62%, Ag d 24% and Au d 12%) | C2 (In s 50% and I p 41%) | 0.0026, 0.0021, 0.0017 | 0.0019 | 0.0015 | 0.0012 | weak |
| 2.775 | V4 (I p 60%, Ag d 19% and Au d 18%) | C1 (In s 45% and I p 40%) | 0.0970, 0.0061, 0.0388 | 0.0707 | 0.0044 | 0.0283 | allowed |
| 2.778 | V2 (I p 62%, Ag d 24% and Au d 12%) | C3 (In s 50% and I p 42%) | 0.0048, 0.0825, 0.0398 | 0.0035 | 0.0601 | 0.0290 | allowed |
| 2.799 | V2 (I p 62%, Ag d 24% and Au d 12%) | C4 (In s 49% and I p 42%) | 0.0025, 0.0063, 0.0061 | 0.0018 | 0.0046 | 0.0045 | weak |
| 2.813 | V5 (I p 65%, Ag d 16% and Au d 15%) | C1 (In s 45% and I p 40%) | 0.0684, 0.0597, 0.1375 | 0.0505 | 0.0441 | 0.1015 | allowed |
| 2.827 | V3 (I p 63%, Ag d 22% and Au d 12%) | C2 (In s 50% and I p 41%) | 0.0104, 0.0167, 0.0283 | 0.0077 | 0.0124 | 0.0210 | weak |

At (0, 0.5, 0):

| ΔE (eV) | From | To | r² along x, y, z (Å²) | f along x | f along y | f along z | Kind |
| --- | --- | --- | --- | --- | --- | --- | --- |
| 2.626 | V1 (I p 58%, Ag d 24% and Au d 15%) | C1 (In s 49% and I p 40%) | 0.0511, 0.2596, 0.0798 | 0.0352 | 0.1790 | 0.0550 | allowed |
| 2.644 | V1 (I p 58%, Ag d 24% and Au d 15%) | C2 (In s 49% and I p 41%) | 0.0013, 0.0173, 0.0035 | 0.0009 | 0.0120 | 0.0024 | weak |
| 2.683 | V1 (I p 58%, Ag d 24% and Au d 15%) | C3 (In s 49% and I p 42%) | 0.0004, 0.1533, 0.0050 | 0.0003 | 0.1080 | 0.0035 | allowed |
| 2.691 | V2 (I p 61%, Ag d 23% and Au d 14%) | C1 (In s 49% and I p 40%) | 0.1304, 0.0002, 0.0181 | 0.0921 | 0.0001 | 0.0128 | allowed |
| 2.696 | V1 (I p 58%, Ag d 24% and Au d 15%) | C4 (In s 48% and I p 42%) | 0.0178, 0.0005, 0.0019 | 0.0126 | 0.0004 | 0.0013 | weak |
| 2.709 | V2 (I p 61%, Ag d 23% and Au d 14%) | C2 (In s 49% and I p 41%) | 0.0912, 0.0035, 0.0099 | 0.0648 | 0.0025 | 0.0071 | allowed |
| 2.747 | V2 (I p 61%, Ag d 23% and Au d 14%) | C3 (In s 49% and I p 42%) | 0.0008, 0.0005, 0.0554 | 0.0006 | 0.0004 | 0.0400 | weak |
| 2.761 | V2 (I p 61%, Ag d 23% and Au d 14%) | C4 (In s 48% and I p 42%) | 0.0454, 0.0053, 0.0003 | 0.0329 | 0.0038 | 0.0002 | weak |
| 2.823 | V3 (I p 63%, Ag d 21% and Au d 13%) | C1 (In s 49% and I p 40%) | 0.1328, 0.0100, 0.0220 | 0.0984 | 0.0074 | 0.0163 | allowed |
| 2.840 | V3 (I p 63%, Ag d 21% and Au d 13%) | C2 (In s 49% and I p 41%) | 0.1668, 0.0194, 0.0014 | 0.1243 | 0.0144 | 0.0010 | allowed |
| 2.879 | V3 (I p 63%, Ag d 21% and Au d 13%) | C3 (In s 49% and I p 42%) | 0.0014, 0.0035, 0.0123 | 0.0010 | 0.0026 | 0.0093 | weak |
| 2.888 | V4 (I p 57%, Ag d 19% and Au d 19%) | C1 (In s 49% and I p 40%) | 0.0006, 0.0012, 0.0002 | 0.0005 | 0.0009 | 0.0002 | forbidden |

At Γ:

| ΔE (eV) | From | To | r² along x, y, z (Å²) | f along x | f along y | f along z | Kind |
| --- | --- | --- | --- | --- | --- | --- | --- |
| 2.383 | V1 (I p 58%, Ag d 23% and Au d 14%) | C1 (In s 43%, I p 36% and I s 13%) | 0.1109, 0.0063, 0.3516 | 0.0693 | 0.0040 | 0.2199 | allowed |
| 2.410 | V2 (I p 63%, Ag d 23% and Au d 12%) | C1 (In s 43%, I p 36% and I s 13%) | 0.0943, 0.2946, 0.2645 | 0.0597 | 0.1863 | 0.1673 | allowed |
| 2.505 | V3 (I p 63%, Ag d 21% and Au d 11%) | C1 (In s 43%, I p 36% and I s 13%) | 0.4099, 0.0074, 0.4765 | 0.2695 | 0.0049 | 0.3133 | allowed |
| 2.634 | V4 (I p 60%, Ag d 18% and Au d 18%) | C1 (In s 43%, I p 36% and I s 13%) | 0.3576, 0.1198, 0.0025 | 0.2473 | 0.0828 | 0.0018 | allowed |
| 2.673 | V1 (I p 58%, Ag d 23% and Au d 14%) | C2 (In s 51% and I p 41%) | 0.0008, 0.0000, 0.0001 | 0.0006 | 0.0000 | 0.0000 | forbidden |
| 2.678 | V5 (I p 65%, Au d 16% and Ag d 15%) | C1 (In s 43%, I p 36% and I s 13%) | 0.1595, 0.3069, 0.0581 | 0.1121 | 0.2157 | 0.0408 | allowed |
| 2.700 | V2 (I p 63%, Ag d 23% and Au d 12%) | C2 (In s 51% and I p 41%) | 0.0091, 0.0072, 0.0003 | 0.0064 | 0.0051 | 0.0002 | weak |
| 2.701 | V6 (I p 67%, Ag d 17% and Au d 13%) | C1 (In s 43%, I p 36% and I s 13%) | 0.2502, 0.2161, 0.1546 | 0.1774 | 0.1532 | 0.1096 | allowed |
| 2.722 | V1 (I p 58%, Ag d 23% and Au d 14%) | C3 (In s 50% and I p 42%) | 0.0177, 0.0000, 0.0001 | 0.0126 | 0.0000 | 0.0001 | weak |
| 2.723 | V7 (I p 62%, Ag d 19% and Au d 15%) | C1 (In s 43%, I p 36% and I s 13%) | 0.0149, 0.0080, 0.1327 | 0.0106 | 0.0057 | 0.0949 | allowed |
| 2.748 | V1 (I p 58%, Ag d 23% and Au d 14%) | C4 (In s 49% and I p 42%) | 0.0697, 0.0007, 0.0000 | 0.0503 | 0.0005 | 0.0000 | allowed |
| 2.749 | V2 (I p 63%, Ag d 23% and Au d 12%) | C3 (In s 50% and I p 42%) | 0.0009, 0.0707, 0.0092 | 0.0006 | 0.0510 | 0.0066 | allowed |

The lowest transition, at Γ, goes from I p 58%, Ag d 23% and Au d 14% to In s 43%, I p 36% and I s 13%. It is allowed, with f = 0.220 along z.

#### The spectrum

These are rows of VASP's imaginary part, every 0.1 eV and then every 0.5, on the 3×3×2 mesh, from just under the gap, before any shift.

```
  frequency dependent IMAGINARY DIELECTRIC FUNCTION (independent particle, no local field effects) density-density
     E(ev)      X         Y         Z
    2.100000    0.000000    0.000000    0.000000
    2.200000    0.000001    0.000000    0.000004
    2.300000    0.000266    0.000132    0.000906
    2.400000    0.014995    0.008736    0.033603
    2.500000    0.179805    0.118484    0.238380
    2.600000    0.745262    0.528989    0.594709
    2.700000    1.478233    1.182860    0.935787
    2.800000    1.579570    1.577723    1.214916
    2.900000    1.524396    1.655411    1.456110
    3.000000    1.769722    1.821481    1.472221
    3.100000    1.729773    1.599320    1.402742
    3.200000    1.338576    1.236571    1.398860
    3.300000    1.165444    1.263738    1.518316
    3.400000    1.243136    1.415662    1.805458
    3.500000    1.188241    1.323112    1.807727
    3.600000    1.209640    1.284147    1.945338
    3.700000    1.532072    1.579980    2.745757
    3.800000    1.797463    2.007488    2.830860
    3.900000    1.996198    2.612363    3.158363
    4.000000    2.324123    2.800556    4.130050
    4.100000    2.461087    2.752676    4.129003
    4.200000    2.701455    2.759938    3.466905
    4.300000    2.953728    3.101171    3.162524
    4.400000    3.129428    3.228260    2.951903
    4.500000    3.662842    3.523682    3.321021
    4.600000    4.041394    3.890509    3.604443
    4.700000    4.094013    4.230779    3.779761
    4.800000    4.195773    4.611787    4.234766
    4.900000    4.633867    5.038962    4.909712
    5.000000    4.957923    5.534125    5.035489
    5.100000    5.023568    5.763092    5.036255
    5.200000    5.458385    6.058283    4.980862
    5.300000    5.902094    6.539447    5.029326
    5.400000    5.917696    6.826114    5.193568
    5.500000    6.360720    6.894827    5.888437
    5.600000    6.689528    6.677603    6.661837
    5.700000    6.529348    6.656918    6.939177
    5.800000    6.511390    6.552693    7.075183
    5.900000    7.012141    6.985458    7.392918
    6.000000    7.406702    7.492862    7.623165
    6.100000    7.089284    7.291270    7.346552
    6.200000    6.353622    6.920814    6.661579
    6.300000    5.566116    6.121214    6.177937
    6.400000    4.976864    5.390339    5.887020
    6.500000    4.638992    5.224321    5.682925
    6.600000    4.546064    5.190049    5.361294
    6.700000    4.598784    5.106931    5.303844
    6.800000    4.645280    4.949630    5.016644
    6.900000    4.854685    5.060548    4.856410
    7.000000    5.184405    5.312004    4.975058
    7.100000    5.228397    5.399716    4.956300
    7.200000    5.062736    5.269957    4.949393
    7.300000    4.916154    4.994481    5.220329
    7.400000    4.707637    4.808648    5.414565
    7.500000    4.708022    4.771880    5.576480
    7.600000    4.818157    4.813962    5.580207
    7.700000    4.726452    4.924620    5.496818
    7.800000    4.568239    4.773680    5.126319
    7.900000    4.535546    4.627928    4.882237
    8.000000    4.359951    4.533298    4.887952
    8.100000    4.481022    4.393988    4.856130
    8.200000    4.631291    4.500124    4.781758
    8.300000    4.547465    4.596099    4.535523
    8.400000    4.437665    4.420749    4.207192
    8.500000    4.225607    4.253258    4.093065
    8.600000    4.114898    4.010743    4.038784
    8.700000    4.071173    3.871714    3.816231
    8.800000    3.997272    3.858227    3.839231
    8.900000    3.856969    3.699132    3.822115
    9.000000    3.629751    3.566924    3.696624
    9.100000    3.514749    3.506857    3.803538
    9.200000    3.590120    3.517299    3.753750
    9.300000    3.453676    3.395907    3.449548
    9.400000    3.322751    3.255775    3.199341
    9.500000    3.305386    3.135069    3.046637
    9.600000    3.206948    2.990056    2.922107
    9.700000    3.212642    2.956010    2.826710
    9.800000    3.163193    3.006812    2.762212
    9.900000    3.023207    2.948402    2.583870
   10.000000    2.928117    2.796337    2.478222
   10.100000    2.824812    2.683284    2.446100
   10.200000    2.767251    2.635155    2.481972
   10.300000    2.739190    2.651807    2.462300
   10.400000    2.724357    2.529825    2.288255
   10.500000    2.590312    2.314484    2.167329
   10.600000    2.363369    2.208382    2.049944
   10.700000    2.213230    2.129968    1.939616
   10.800000    2.080773    2.022768    1.866078
   10.900000    1.954156    1.941390    1.837849
   11.000000    1.869124    1.858791    1.805520
   11.100000    1.791446    1.753056    1.772957
   11.200000    1.743323    1.688597    1.733121
   11.300000    1.751880    1.636386    1.685799
   11.400000    1.708447    1.658557    1.692604
   11.500000    1.669465    1.665317    1.665771
   11.600000    1.662758    1.631290    1.616519
   11.700000    1.591195    1.566473    1.565564
   11.800000    1.523007    1.483427    1.496126
   11.900000    1.486917    1.385645    1.416174
   12.000000    1.409052    1.345359    1.393867
   12.100000    1.353380    1.326537    1.366400
   12.200000    1.309338    1.276529    1.302556
   12.300000    1.271645    1.228394    1.245992
   12.500000    1.169966    1.155934    1.168801
   13.000000    1.123135    1.091789    1.091601
   13.500000    1.011934    1.022266    1.022504
   14.000000    0.914584    0.913955    0.898941
   14.500000    0.997636    0.984663    0.945054
   15.000000    0.789347    0.796885    0.769315
   15.500000    0.719410    0.699516    0.708049
   16.000000    0.661318    0.650379    0.660570
   16.500000    0.560582    0.544187    0.572180
   17.000000    0.493885    0.482112    0.511159
   17.500000    0.501092    0.484403    0.486061
   18.000000    0.430029    0.398221    0.423977
   18.500000    0.379829    0.367359    0.385762
   19.000000    0.371748    0.359483    0.356741
   19.500000    0.371737    0.369441    0.374337
   20.000000    0.424753    0.394037    0.371102
   20.500000    0.326999    0.311550    0.307021
   21.000000    0.290551    0.282502    0.278809
   21.500000    0.296785    0.286548    0.283972
   22.000000    0.283044    0.268661    0.262674
   22.500000    0.257361    0.254723    0.248587
   23.000000    0.253723    0.245387    0.241206
   23.500000    0.241135    0.226670    0.229531
```

Every transition under 30 eV was moved up by the 0.643 eV that brings the gap to HSE06's, with its dipole kept, and ε₁ was found again. That takes the mean static permittivity from 4.73 to 4.37, with principal values from 4.20 to 4.54.

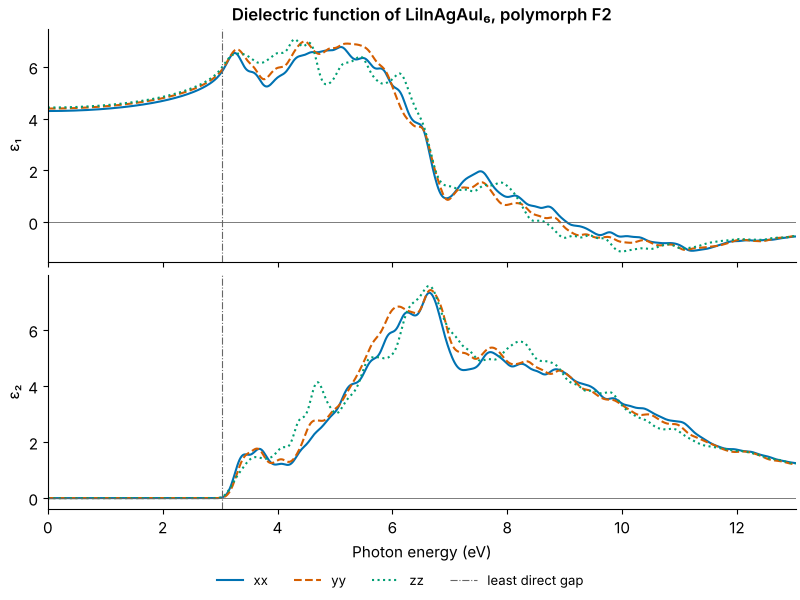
The real (top) and imaginary (bottom) diagonal parts of the dielectric tensor from independent transitions in r²SCAN+rVV10, moved up by 0.64 eV to HSE06's gap, smoothed by 0.05 eV.

The table gives the tensor that results, in the axes above, each value as a mean over 0.02 eV. The complex index is n + ik = √ε, the absorption coefficient is α = 4πk/λ, and the reflectance face on is |(√ε − 1)/(√ε + 1)|². In the table n, k and α are those of the mean of the tensor's diagonal, and R is the mean over its three principal polarisations.

| Energy (eV) | ε₁ xx | ε₁ yy | ε₁ zz | ε₁ xy | ε₁ xz | ε₁ yz | ε₂ xx | ε₂ yy | ε₂ zz | ε₂ xy | ε₂ xz | ε₂ yz | n | k | α (1/µm) | R (%) |
| --- | --- | --- | --- | --- | --- | --- | --- | --- | --- | --- | --- | --- | --- | --- | --- | --- |
| 0.0 | 4.30 | 4.39 | 4.43 | 0.14 | 0.04 | 0.06 | 0.00 | 0.00 | 0.00 | 0.00 | 0.00 | 0.00 | 2.091 | 0.000 | 0.00 | 12.5 |
| 0.5 | 4.32 | 4.41 | 4.45 | 0.14 | 0.04 | 0.06 | 0.00 | 0.00 | 0.00 | 0.00 | 0.00 | 0.00 | 2.096 | 0.000 | 0.00 | 12.5 |
| 1.0 | 4.38 | 4.48 | 4.52 | 0.14 | 0.05 | 0.06 | 0.00 | 0.00 | 0.00 | 0.00 | 0.00 | 0.00 | 2.112 | 0.000 | 0.00 | 12.8 |
| 1.5 | 4.50 | 4.60 | 4.64 | 0.14 | 0.05 | 0.06 | 0.00 | 0.00 | 0.00 | 0.00 | 0.00 | 0.00 | 2.140 | 0.000 | 0.00 | 13.2 |
| 2.0 | 4.69 | 4.79 | 4.84 | 0.15 | 0.05 | 0.06 | 0.00 | 0.00 | 0.00 | 0.00 | 0.00 | 0.00 | 2.185 | 0.000 | 0.00 | 13.8 |
| 2.1 | 4.74 | 4.84 | 4.90 | 0.15 | 0.05 | 0.06 | 0.00 | 0.00 | 0.00 | 0.00 | 0.00 | 0.00 | 2.197 | 0.000 | 0.00 | 14.0 |
| 2.2 | 4.79 | 4.90 | 4.95 | 0.15 | 0.05 | 0.06 | 0.00 | 0.00 | 0.00 | 0.00 | 0.00 | 0.00 | 2.210 | 0.000 | 0.00 | 14.2 |
| 2.3 | 4.85 | 4.96 | 5.02 | 0.16 | 0.05 | 0.06 | 0.00 | 0.00 | 0.00 | 0.00 | 0.00 | 0.00 | 2.224 | 0.000 | 0.00 | 14.4 |
| 2.4 | 4.92 | 5.03 | 5.09 | 0.16 | 0.05 | 0.06 | 0.00 | 0.00 | 0.00 | 0.00 | 0.00 | 0.00 | 2.239 | 0.000 | 0.00 | 14.6 |
| 2.5 | 5.00 | 5.11 | 5.17 | 0.16 | 0.05 | 0.07 | 0.00 | 0.00 | 0.00 | 0.00 | 0.00 | 0.00 | 2.257 | 0.000 | 0.00 | 14.9 |
| 2.6 | 5.09 | 5.20 | 5.26 | 0.16 | 0.05 | 0.07 | 0.00 | 0.00 | 0.00 | 0.00 | 0.00 | 0.00 | 2.277 | 0.000 | 0.00 | 15.2 |
| 2.7 | 5.19 | 5.31 | 5.37 | 0.16 | 0.05 | 0.06 | 0.00 | 0.00 | 0.00 | 0.00 | 0.00 | 0.00 | 2.300 | 0.000 | 0.00 | 15.5 |
| 2.8 | 5.32 | 5.43 | 5.50 | 0.15 | 0.05 | 0.06 | 0.00 | 0.00 | 0.00 | 0.00 | 0.00 | 0.00 | 2.327 | 0.000 | 0.00 | 15.9 |
| 2.9 | 5.48 | 5.58 | 5.65 | 0.15 | 0.04 | 0.06 | 0.00 | 0.00 | 0.00 | 0.00 | 0.00 | 0.00 | 2.360 | 0.000 | 0.00 | 16.4 |
| 3.0 | 5.70 | 5.79 | 5.88 | 0.13 | 0.02 | 0.05 | 0.00 | 0.00 | 0.00 | 0.00 | 0.00 | 0.00 | 2.406 | 0.000 | 0.00 | 17.0 |
| 3.1 | 6.06 | 6.10 | 6.20 | 0.08 | -0.01 | 0.01 | 0.07 | 0.05 | 0.12 | -0.02 | -0.02 | -0.02 | 2.474 | 0.016 | 0.51 | 18.0 |
| 3.2 | 6.51 | 6.52 | 6.46 | 0.03 | -0.05 | 0.03 | 0.46 | 0.32 | 0.44 | -0.16 | -0.12 | -0.09 | 2.550 | 0.079 | 2.58 | 19.1 |
| 3.3 | 6.55 | 6.74 | 6.52 | 0.25 | 0.12 | 0.05 | 1.21 | 0.92 | 0.82 | -0.31 | -0.27 | -0.11 | 2.577 | 0.190 | 6.36 | 19.7 |
| 3.4 | 6.06 | 6.49 | 6.51 | 0.39 | 0.30 | 0.14 | 1.60 | 1.46 | 1.08 | -0.12 | -0.11 | -0.20 | 2.535 | 0.273 | 9.39 | 19.4 |
| 3.5 | 5.80 | 6.16 | 6.40 | 0.30 | 0.24 | 0.28 | 1.51 | 1.62 | 1.37 | -0.10 | -0.01 | -0.10 | 2.492 | 0.301 | 10.67 | 18.9 |
| 3.6 | 5.81 | 5.99 | 6.22 | 0.41 | 0.27 | 0.25 | 1.65 | 1.76 | 1.48 | -0.15 | 0.03 | 0.00 | 2.472 | 0.329 | 12.02 | 18.7 |
| 3.7 | 5.46 | 5.58 | 6.13 | 0.48 | 0.20 | 0.22 | 1.82 | 1.76 | 1.44 | -0.03 | 0.14 | 0.00 | 2.418 | 0.346 | 12.96 | 18.0 |
| 3.8 | 5.19 | 5.50 | 6.22 | 0.43 | 0.09 | 0.25 | 1.51 | 1.34 | 1.39 | 0.05 | 0.10 | 0.03 | 2.392 | 0.296 | 11.38 | 17.4 |
| 3.9 | 5.35 | 5.81 | 6.39 | 0.40 | 0.08 | 0.21 | 1.21 | 1.22 | 1.46 | 0.03 | 0.01 | 0.10 | 2.434 | 0.266 | 10.52 | 17.9 |
| 4.0 | 5.62 | 5.99 | 6.57 | 0.46 | 0.15 | 0.13 | 1.20 | 1.35 | 1.67 | 0.03 | -0.08 | 0.00 | 2.478 | 0.284 | 11.52 | 18.5 |
| 4.1 | 5.70 | 5.97 | 6.50 | 0.46 | 0.36 | 0.30 | 1.24 | 1.40 | 1.86 | 0.09 | -0.09 | -0.12 | 2.480 | 0.302 | 12.55 | 18.6 |
| 4.2 | 5.96 | 6.22 | 6.77 | 0.49 | 0.54 | 0.49 | 1.15 | 1.25 | 1.78 | 0.08 | 0.15 | 0.05 | 2.528 | 0.275 | 11.72 | 19.1 |
| 4.3 | 6.33 | 6.64 | 7.19 | 0.61 | 0.42 | 0.46 | 1.36 | 1.43 | 2.39 | 0.12 | 0.51 | 0.29 | 2.613 | 0.331 | 14.42 | 20.5 |
| 4.4 | 6.43 | 6.92 | 6.77 | 0.69 | 0.01 | 0.32 | 1.72 | 1.81 | 2.92 | 0.35 | 0.60 | 0.38 | 2.622 | 0.410 | 18.28 | 21.1 |
| 4.5 | 6.48 | 7.03 | 6.87 | 0.54 | -0.15 | 0.27 | 1.89 | 2.37 | 2.88 | 0.63 | 0.34 | 0.45 | 2.645 | 0.450 | 20.53 | 21.5 |
| 4.6 | 6.60 | 6.69 | 6.96 | 0.14 | -0.04 | 0.13 | 2.19 | 2.77 | 3.73 | 0.70 | 0.27 | 0.51 | 2.655 | 0.546 | 25.46 | 22.3 |
| 4.7 | 6.55 | 6.49 | 6.00 | -0.08 | -0.16 | -0.02 | 2.40 | 2.78 | 4.28 | 0.37 | 0.38 | 0.54 | 2.591 | 0.609 | 29.01 | 22.1 |
| 4.8 | 6.62 | 6.53 | 5.29 | 0.02 | -0.31 | -0.19 | 2.60 | 2.73 | 3.73 | 0.13 | 0.15 | 0.42 | 2.549 | 0.592 | 28.82 | 21.5 |
| 4.9 | 6.64 | 6.75 | 5.35 | 0.17 | -0.17 | -0.17 | 2.87 | 2.95 | 3.29 | 0.06 | 0.09 | 0.36 | 2.568 | 0.591 | 29.34 | 21.6 |
| 5.0 | 6.65 | 6.70 | 5.59 | 0.25 | -0.23 | -0.33 | 3.04 | 3.19 | 2.99 | 0.02 | 0.10 | 0.36 | 2.582 | 0.596 | 30.18 | 21.7 |
| 5.1 | 6.82 | 6.85 | 6.08 | 0.45 | -0.28 | -0.44 | 3.40 | 3.36 | 3.12 | -0.05 | 0.02 | 0.18 | 2.641 | 0.624 | 32.25 | 22.6 |
| 5.2 | 6.63 | 6.91 | 6.16 | 0.67 | -0.30 | -0.50 | 3.91 | 3.74 | 3.52 | 0.14 | -0.15 | -0.07 | 2.657 | 0.701 | 36.92 | 23.3 |
| 5.3 | 6.32 | 6.88 | 6.21 | 0.64 | -0.15 | -0.23 | 4.09 | 4.08 | 3.70 | 0.40 | -0.31 | -0.38 | 2.651 | 0.746 | 40.09 | 23.6 |
| 5.4 | 6.27 | 6.87 | 6.39 | 0.58 | 0.01 | 0.04 | 4.11 | 4.44 | 3.99 | 0.47 | -0.24 | -0.16 | 2.669 | 0.782 | 42.82 | 24.1 |
| 5.5 | 6.39 | 6.79 | 6.38 | 0.50 | -0.03 | -0.19 | 4.43 | 4.84 | 4.65 | 0.60 | -0.34 | -0.17 | 2.694 | 0.861 | 48.01 | 25.0 |
| 5.6 | 6.17 | 6.63 | 5.86 | 0.46 | 0.28 | -0.01 | 4.87 | 5.33 | 5.03 | 0.57 | -0.41 | -0.56 | 2.669 | 0.951 | 53.99 | 25.7 |
| 5.7 | 5.89 | 6.24 | 5.53 | 0.52 | 0.45 | 0.55 | 4.98 | 5.68 | 5.03 | 0.71 | -0.22 | -0.47 | 2.624 | 0.997 | 57.58 | 25.7 |
| 5.8 | 5.99 | 6.05 | 5.34 | 0.53 | 0.56 | 0.74 | 5.20 | 5.90 | 5.02 | 0.95 | -0.03 | 0.03 | 2.616 | 1.027 | 60.35 | 25.9 |
| 5.9 | 5.73 | 5.82 | 5.38 | 0.16 | 0.52 | 0.48 | 5.81 | 6.37 | 4.97 | 1.37 | 0.29 | 0.44 | 2.615 | 1.093 | 65.35 | 26.5 |
| 6.0 | 5.23 | 5.24 | 5.49 | -0.57 | 0.20 | 0.07 | 5.92 | 6.76 | 5.11 | 1.21 | 0.35 | 0.39 | 2.577 | 1.150 | 69.94 | 27.1 |
| 6.1 | 5.17 | 4.66 | 5.80 | -0.83 | 0.15 | 0.03 | 6.09 | 6.86 | 5.50 | 0.49 | 0.17 | 0.02 | 2.576 | 1.194 | 73.80 | 27.7 |
| 6.2 | 4.74 | 4.14 | 5.62 | -0.37 | 0.29 | 0.45 | 6.62 | 6.77 | 6.38 | -0.04 | 0.15 | -0.02 | 2.550 | 1.292 | 81.19 | 28.7 |
| 6.3 | 4.08 | 3.90 | 4.97 | 0.10 | 0.31 | 0.50 | 6.62 | 6.66 | 6.86 | 0.10 | 0.38 | 0.40 | 2.479 | 1.354 | 86.46 | 28.9 |
| 6.4 | 3.83 | 3.65 | 4.39 | 0.14 | 0.07 | 0.27 | 6.47 | 6.58 | 7.03 | 0.33 | 0.39 | 0.48 | 2.423 | 1.382 | 89.64 | 28.8 |
| 6.5 | 3.82 | 3.74 | 4.01 | 0.18 | 0.12 | 0.30 | 6.72 | 6.71 | 7.22 | 0.34 | 0.20 | 0.50 | 2.424 | 1.420 | 93.52 | 29.4 |
| 6.6 | 3.18 | 3.31 | 3.35 | 0.37 | 0.36 | 0.22 | 7.36 | 7.38 | 7.59 | 0.55 | 0.33 | 0.70 | 2.389 | 1.558 | 104.20 | 31.2 |
| 6.7 | 2.08 | 2.32 | 2.38 | 0.19 | 0.30 | 0.04 | 7.28 | 7.44 | 7.55 | 0.93 | 0.72 | 0.84 | 2.238 | 1.659 | 112.63 | 32.2 |
| 6.8 | 1.24 | 1.60 | 1.65 | -0.16 | -0.16 | -0.30 | 6.71 | 7.10 | 6.95 | 0.96 | 0.95 | 0.95 | 2.070 | 1.671 | 115.16 | 31.9 |
| 6.9 | 0.90 | 0.92 | 1.43 | -0.39 | -0.65 | -0.73 | 5.86 | 6.53 | 6.37 | 0.87 | 0.62 | 0.73 | 1.928 | 1.622 | 113.43 | 31.0 |
| 7.0 | 0.94 | 0.85 | 1.39 | -0.56 | -0.61 | -0.83 | 5.21 | 5.62 | 5.96 | 0.61 | 0.17 | 0.27 | 1.838 | 1.522 | 108.01 | 29.4 |
| 7.1 | 1.18 | 1.19 | 1.32 | -0.37 | -0.40 | -0.70 | 4.74 | 5.27 | 5.80 | 0.41 | 0.00 | -0.06 | 1.823 | 1.446 | 104.04 | 27.7 |
| 7.2 | 1.51 | 1.35 | 1.22 | -0.29 | -0.25 | -0.38 | 4.56 | 5.18 | 5.46 | 0.59 | 0.00 | -0.21 | 1.818 | 1.394 | 101.73 | 26.4 |
| 7.3 | 1.72 | 1.33 | 1.28 | -0.52 | -0.17 | -0.22 | 4.58 | 5.17 | 5.33 | 0.67 | 0.04 | -0.10 | 1.827 | 1.376 | 101.82 | 26.1 |
| 7.4 | 1.81 | 1.33 | 1.16 | -0.72 | -0.18 | -0.14 | 4.62 | 4.98 | 5.15 | 0.43 | 0.10 | -0.07 | 1.811 | 1.358 | 101.83 | 25.9 |
| 7.5 | 1.98 | 1.54 | 1.29 | -0.58 | -0.18 | -0.10 | 4.72 | 4.97 | 4.88 | 0.18 | 0.09 | 0.06 | 1.833 | 1.325 | 100.72 | 25.3 |
| 7.6 | 1.94 | 1.55 | 1.46 | -0.42 | -0.18 | -0.18 | 5.08 | 5.23 | 4.93 | 0.24 | 0.13 | 0.11 | 1.870 | 1.358 | 104.64 | 25.9 |
| 7.7 | 1.56 | 1.28 | 1.41 | -0.53 | -0.27 | -0.19 | 5.25 | 5.39 | 4.97 | 0.28 | 0.16 | 0.07 | 1.845 | 1.410 | 110.03 | 26.9 |
| 7.8 | 1.25 | 0.95 | 1.47 | -0.53 | -0.35 | -0.18 | 5.14 | 5.36 | 4.92 | 0.15 | 0.03 | 0.13 | 1.803 | 1.424 | 112.60 | 27.2 |
| 7.9 | 1.07 | 0.69 | 1.57 | -0.52 | -0.27 | -0.32 | 4.99 | 5.12 | 5.11 | 0.09 | -0.05 | 0.17 | 1.775 | 1.429 | 114.40 | 27.4 |
| 8.0 | 0.95 | 0.66 | 1.40 | -0.41 | -0.27 | -0.43 | 4.79 | 4.86 | 5.34 | -0.03 | -0.07 | 0.05 | 1.746 | 1.430 | 115.97 | 27.4 |
| 8.1 | 1.04 | 0.74 | 1.20 | -0.29 | -0.21 | -0.47 | 4.66 | 4.76 | 5.50 | 0.03 | -0.14 | -0.11 | 1.742 | 1.428 | 117.23 | 27.3 |
| 8.2 | 1.00 | 0.74 | 0.85 | -0.24 | -0.14 | -0.35 | 4.79 | 4.80 | 5.60 | 0.06 | -0.15 | -0.32 | 1.732 | 1.462 | 121.49 | 27.9 |
| 8.3 | 0.77 | 0.65 | 0.46 | -0.21 | -0.04 | -0.14 | 4.79 | 4.89 | 5.57 | 0.20 | -0.13 | -0.34 | 1.696 | 1.499 | 126.06 | 28.6 |
| 8.4 | 0.63 | 0.37 | 0.08 | -0.35 | -0.03 | -0.02 | 4.61 | 4.86 | 5.28 | 0.27 | 0.01 | -0.25 | 1.627 | 1.511 | 128.67 | 29.1 |
| 8.5 | 0.62 | 0.28 | 0.04 | -0.43 | -0.15 | 0.01 | 4.56 | 4.66 | 4.95 | 0.16 | 0.00 | -0.17 | 1.589 | 1.486 | 128.06 | 28.8 |
| 8.6 | 0.52 | 0.21 | 0.08 | -0.39 | -0.13 | 0.02 | 4.44 | 4.60 | 4.88 | 0.15 | -0.10 | -0.14 | 1.568 | 1.479 | 128.95 | 28.6 |
| 8.7 | 0.64 | 0.14 | -0.06 | -0.46 | -0.07 | 0.07 | 4.41 | 4.45 | 4.89 | 0.16 | -0.10 | -0.12 | 1.554 | 1.474 | 130.01 | 28.6 |
| 8.8 | 0.53 | 0.22 | -0.24 | -0.48 | 0.00 | 0.14 | 4.60 | 4.43 | 4.82 | 0.07 | -0.09 | -0.03 | 1.547 | 1.491 | 133.01 | 29.1 |
| 8.9 | 0.25 | 0.07 | -0.50 | -0.48 | 0.02 | 0.09 | 4.59 | 4.59 | 4.67 | 0.06 | 0.03 | 0.16 | 1.510 | 1.529 | 137.92 | 30.3 |
| 9.0 | 0.07 | -0.22 | -0.63 | -0.54 | -0.08 | -0.12 | 4.48 | 4.49 | 4.33 | -0.01 | 0.07 | 0.17 | 1.446 | 1.532 | 139.79 | 30.8 |
| 9.1 | -0.11 | -0.36 | -0.53 | -0.49 | -0.13 | -0.19 | 4.32 | 4.32 | 4.11 | -0.13 | 0.02 | 0.06 | 1.402 | 1.516 | 139.81 | 30.7 |
| 9.2 | -0.13 | -0.50 | -0.53 | -0.44 | -0.15 | -0.18 | 4.14 | 4.13 | 4.08 | -0.13 | -0.02 | -0.01 | 1.369 | 1.504 | 140.23 | 30.7 |
| 9.3 | -0.17 | -0.49 | -0.62 | -0.44 | -0.15 | -0.17 | 4.09 | 3.90 | 3.90 | -0.18 | -0.08 | -0.06 | 1.334 | 1.485 | 139.98 | 30.6 |
| 9.4 | -0.26 | -0.45 | -0.48 | -0.37 | -0.06 | -0.12 | 4.03 | 3.87 | 3.79 | -0.25 | -0.13 | -0.09 | 1.327 | 1.469 | 139.99 | 30.2 |
| 9.5 | -0.40 | -0.58 | -0.55 | -0.28 | -0.03 | -0.11 | 3.94 | 3.78 | 3.87 | -0.27 | -0.03 | -0.07 | 1.301 | 1.484 | 142.92 | 30.8 |
| 9.6 | -0.52 | -0.60 | -0.64 | -0.16 | -0.12 | -0.13 | 3.74 | 3.61 | 3.74 | -0.22 | -0.01 | -0.07 | 1.257 | 1.471 | 143.08 | 30.8 |
| 9.7 | -0.44 | -0.57 | -0.60 | -0.17 | -0.15 | -0.14 | 3.52 | 3.52 | 3.75 | -0.09 | -0.11 | -0.13 | 1.244 | 1.444 | 141.98 | 30.2 |
| 9.8 | -0.35 | -0.57 | -0.82 | -0.27 | -0.09 | -0.12 | 3.56 | 3.52 | 3.81 | -0.09 | -0.16 | -0.17 | 1.245 | 1.459 | 144.92 | 30.7 |
| 9.9 | -0.53 | -0.70 | -1.09 | -0.32 | -0.04 | -0.06 | 3.55 | 3.47 | 3.60 | -0.17 | -0.18 | -0.27 | 1.194 | 1.483 | 148.77 | 32.2 |
| 10.0 | -0.56 | -0.77 | -1.14 | -0.24 | 0.05 | 0.12 | 3.35 | 3.31 | 3.29 | -0.27 | -0.20 | -0.25 | 1.140 | 1.456 | 147.59 | 32.2 |
| 10.1 | -0.52 | -0.79 | -1.09 | -0.14 | 0.13 | 0.21 | 3.31 | 3.19 | 3.10 | -0.22 | -0.12 | -0.10 | 1.118 | 1.432 | 146.54 | 31.7 |
| 10.2 | -0.58 | -0.79 | -1.05 | -0.14 | 0.12 | 0.15 | 3.25 | 3.05 | 2.97 | -0.18 | -0.01 | 0.04 | 1.092 | 1.414 | 146.17 | 31.7 |
| 10.3 | -0.56 | -0.71 | -1.01 | -0.14 | 0.06 | 0.05 | 3.21 | 2.95 | 2.86 | -0.16 | 0.03 | 0.03 | 1.082 | 1.389 | 145.02 | 31.1 |
| 10.4 | -0.66 | -0.68 | -1.00 | -0.18 | 0.03 | 0.07 | 3.20 | 2.99 | 2.80 | -0.16 | 0.03 | 0.03 | 1.076 | 1.393 | 146.80 | 31.4 |
| 10.5 | -0.76 | -0.79 | -1.05 | -0.17 | 0.00 | 0.02 | 3.08 | 2.99 | 2.67 | -0.20 | 0.02 | 0.08 | 1.042 | 1.397 | 148.72 | 32.2 |
| 10.6 | -0.78 | -0.89 | -0.97 | -0.14 | 0.00 | -0.02 | 2.97 | 2.86 | 2.51 | -0.22 | 0.01 | 0.07 | 1.008 | 1.378 | 148.02 | 32.3 |
| 10.7 | -0.81 | -0.89 | -0.89 | -0.11 | -0.01 | -0.07 | 2.87 | 2.73 | 2.46 | -0.22 | 0.02 | 0.06 | 0.989 | 1.358 | 147.23 | 32.0 |
| 10.8 | -0.80 | -0.86 | -0.83 | -0.11 | -0.04 | -0.09 | 2.78 | 2.64 | 2.45 | -0.21 | 0.01 | 0.00 | 0.981 | 1.338 | 146.48 | 31.5 |
| 10.9 | -0.81 | -0.86 | -0.90 | -0.09 | -0.03 | -0.07 | 2.75 | 2.65 | 2.50 | -0.25 | -0.03 | -0.04 | 0.978 | 1.346 | 148.73 | 31.8 |
| 11.0 | -0.87 | -1.00 | -1.02 | -0.03 | 0.02 | -0.03 | 2.73 | 2.61 | 2.36 | -0.25 | -0.04 | -0.07 | 0.944 | 1.361 | 151.72 | 33.1 |
| 11.1 | -1.02 | -1.09 | -1.00 | 0.03 | 0.03 | 0.02 | 2.67 | 2.40 | 2.22 | -0.22 | 0.00 | -0.03 | 0.896 | 1.356 | 152.58 | 34.2 |
| 11.2 | -1.11 | -1.02 | -0.98 | 0.04 | 0.02 | 0.00 | 2.45 | 2.24 | 2.10 | -0.18 | 0.02 | 0.01 | 0.851 | 1.328 | 150.78 | 34.4 |
| 11.3 | -1.08 | -0.99 | -0.94 | 0.06 | 0.01 | 0.00 | 2.27 | 2.17 | 1.99 | -0.15 | 0.03 | 0.00 | 0.825 | 1.298 | 148.65 | 34.2 |
| 11.4 | -1.05 | -0.98 | -0.87 | 0.07 | -0.02 | -0.01 | 2.14 | 2.07 | 1.89 | -0.11 | 0.05 | 0.04 | 0.802 | 1.269 | 146.60 | 33.9 |
| 11.5 | -1.02 | -0.95 | -0.79 | 0.04 | -0.07 | -0.06 | 2.01 | 1.98 | 1.85 | -0.06 | 0.03 | 0.04 | 0.785 | 1.239 | 144.45 | 33.4 |
| 11.6 | -0.94 | -0.93 | -0.76 | -0.01 | -0.07 | -0.10 | 1.90 | 1.90 | 1.82 | -0.06 | 0.00 | -0.01 | 0.771 | 1.214 | 142.69 | 33.1 |
| 11.7 | -0.87 | -0.90 | -0.73 | -0.02 | -0.06 | -0.07 | 1.83 | 1.79 | 1.78 | -0.10 | -0.04 | -0.07 | 0.758 | 1.187 | 140.75 | 32.7 |
| 11.8 | -0.80 | -0.83 | -0.71 | 0.01 | -0.03 | -0.03 | 1.75 | 1.72 | 1.76 | -0.11 | -0.03 | -0.06 | 0.751 | 1.159 | 138.63 | 32.0 |
| 11.9 | -0.73 | -0.76 | -0.69 | 0.03 | -0.04 | -0.03 | 1.75 | 1.65 | 1.70 | -0.08 | -0.03 | -0.06 | 0.750 | 1.135 | 136.94 | 31.1 |
| 12.0 | -0.73 | -0.68 | -0.64 | 0.01 | -0.03 | -0.01 | 1.73 | 1.65 | 1.69 | -0.05 | -0.05 | -0.06 | 0.754 | 1.120 | 136.22 | 30.4 |
| 12.1 | -0.71 | -0.67 | -0.66 | -0.02 | -0.01 | 0.00 | 1.68 | 1.67 | 1.68 | -0.07 | -0.05 | -0.05 | 0.751 | 1.115 | 136.75 | 30.3 |
| 12.2 | -0.68 | -0.70 | -0.67 | -0.01 | 0.00 | 0.00 | 1.67 | 1.65 | 1.63 | -0.10 | -0.02 | -0.04 | 0.743 | 1.111 | 137.42 | 30.5 |
| 12.3 | -0.72 | -0.72 | -0.67 | 0.03 | -0.02 | 0.01 | 1.63 | 1.59 | 1.59 | -0.11 | -0.02 | -0.04 | 0.724 | 1.107 | 138.06 | 31.1 |
| 12.4 | -0.70 | -0.73 | -0.68 | 0.06 | -0.01 | 0.02 | 1.55 | 1.53 | 1.53 | -0.08 | -0.03 | -0.04 | 0.701 | 1.095 | 137.58 | 31.5 |
| 12.5 | -0.68 | -0.72 | -0.67 | 0.06 | -0.01 | 0.02 | 1.51 | 1.42 | 1.44 | -0.04 | -0.04 | -0.02 | 0.679 | 1.072 | 135.81 | 31.5 |
| 12.6 | -0.68 | -0.65 | -0.61 | 0.02 | 0.01 | 0.01 | 1.45 | 1.36 | 1.40 | -0.02 | -0.03 | -0.02 | 0.669 | 1.047 | 133.65 | 31.0 |
| 12.7 | -0.64 | -0.60 | -0.59 | 0.01 | -0.01 | 0.01 | 1.37 | 1.33 | 1.38 | -0.05 | 0.00 | -0.02 | 0.663 | 1.026 | 132.09 | 30.6 |
| 12.8 | -0.61 | -0.59 | -0.60 | 0.05 | -0.03 | 0.02 | 1.33 | 1.30 | 1.33 | -0.06 | -0.04 | -0.01 | 0.653 | 1.013 | 131.37 | 30.5 |
| 12.9 | -0.57 | -0.56 | -0.57 | 0.06 | 0.00 | 0.00 | 1.28 | 1.24 | 1.27 | -0.02 | -0.05 | -0.01 | 0.640 | 0.989 | 129.28 | 30.2 |
| 13.0 | -0.55 | -0.52 | -0.52 | 0.06 | 0.03 | 0.00 | 1.25 | 1.21 | 1.23 | 0.00 | -0.04 | -0.01 | 0.635 | 0.967 | 127.38 | 29.6 |
| 13.5 | -0.36 | -0.37 | -0.37 | -0.03 | 0.03 | 0.02 | 1.13 | 1.13 | 1.11 | -0.01 | 0.02 | 0.03 | 0.640 | 0.879 | 120.26 | 26.1 |
| 14.0 | -0.28 | -0.27 | -0.27 | 0.00 | 0.00 | 0.01 | 1.02 | 1.02 | 1.06 | -0.02 | 0.00 | 0.03 | 0.631 | 0.818 | 116.13 | 24.2 |
| 14.5 | -0.21 | -0.21 | -0.22 | -0.03 | -0.02 | -0.01 | 0.95 | 0.96 | 0.93 | -0.02 | 0.00 | -0.02 | 0.614 | 0.770 | 113.13 | 23.2 |
| 15.0 | -0.06 | -0.06 | -0.11 | 0.00 | 0.00 | 0.00 | 0.90 | 0.92 | 0.91 | -0.01 | -0.02 | -0.03 | 0.647 | 0.704 | 106.96 | 19.3 |
| 15.5 | -0.14 | -0.15 | -0.17 | -0.04 | -0.01 | -0.03 | 0.80 | 0.82 | 0.80 | 0.02 | 0.00 | 0.01 | 0.576 | 0.698 | 109.69 | 22.5 |
| 16.0 | -0.10 | -0.12 | -0.09 | -0.02 | -0.02 | -0.01 | 0.75 | 0.74 | 0.71 | -0.04 | 0.02 | 0.00 | 0.565 | 0.649 | 105.26 | 21.3 |
| 16.5 | -0.05 | -0.07 | -0.04 | -0.01 | -0.01 | -0.03 | 0.68 | 0.68 | 0.66 | -0.01 | 0.01 | 0.01 | 0.557 | 0.601 | 100.52 | 20.0 |
| 17.0 | -0.03 | -0.05 | -0.01 | -0.02 | -0.02 | -0.03 | 0.58 | 0.58 | 0.58 | -0.02 | -0.02 | -0.03 | 0.525 | 0.551 | 94.99 | 20.3 |
| 17.5 | 0.05 | 0.04 | 0.03 | -0.01 | -0.01 | 0.00 | 0.50 | 0.50 | 0.53 | -0.02 | -0.01 | -0.02 | 0.525 | 0.486 | 86.26 | 18.1 |
| 18.0 | 0.13 | 0.11 | 0.10 | -0.02 | -0.01 | -0.01 | 0.49 | 0.48 | 0.47 | -0.03 | -0.01 | -0.01 | 0.550 | 0.436 | 79.52 | 15.2 |
| 18.5 | 0.14 | 0.12 | 0.13 | -0.01 | -0.01 | 0.00 | 0.44 | 0.43 | 0.45 | -0.02 | -0.02 | -0.02 | 0.541 | 0.404 | 75.82 | 14.8 |
| 19.0 | 0.19 | 0.20 | 0.17 | 0.01 | 0.00 | 0.00 | 0.39 | 0.38 | 0.40 | -0.03 | -0.01 | -0.01 | 0.555 | 0.350 | 67.42 | 12.6 |
| 19.5 | 0.26 | 0.25 | 0.24 | 0.00 | 0.01 | 0.01 | 0.37 | 0.36 | 0.36 | -0.01 | 0.00 | -0.01 | 0.588 | 0.309 | 61.05 | 10.1 |
| 20.0 | 0.31 | 0.30 | 0.30 | -0.01 | 0.00 | -0.01 | 0.38 | 0.36 | 0.36 | -0.02 | -0.01 | 0.00 | 0.623 | 0.293 | 59.39 | 8.4 |
| 20.5 | 0.32 | 0.32 | 0.28 | -0.01 | 0.00 | 0.01 | 0.44 | 0.40 | 0.38 | -0.05 | 0.00 | 0.00 | 0.638 | 0.318 | 66.17 | 8.4 |
| 21.0 | 0.28 | 0.29 | 0.27 | 0.01 | 0.00 | 0.00 | 0.34 | 0.33 | 0.32 | -0.01 | 0.00 | 0.00 | 0.596 | 0.276 | 58.78 | 9.1 |
| 21.5 | 0.33 | 0.33 | 0.33 | 0.01 | 0.00 | 0.00 | 0.29 | 0.29 | 0.28 | -0.01 | -0.01 | 0.00 | 0.617 | 0.232 | 50.56 | 7.5 |
| 22.0 | 0.38 | 0.37 | 0.37 | 0.00 | 0.00 | 0.00 | 0.29 | 0.28 | 0.28 | 0.00 | 0.00 | -0.01 | 0.648 | 0.220 | 48.96 | 6.2 |
| 22.5 | 0.38 | 0.38 | 0.37 | 0.00 | 0.00 | 0.01 | 0.29 | 0.28 | 0.27 | -0.01 | 0.00 | 0.00 | 0.650 | 0.215 | 49.04 | 6.1 |
| 23.0 | 0.38 | 0.39 | 0.38 | 0.00 | 0.00 | 0.00 | 0.26 | 0.26 | 0.25 | -0.01 | 0.00 | 0.00 | 0.652 | 0.199 | 46.31 | 5.8 |
| 23.5 | 0.40 | 0.41 | 0.40 | -0.01 | 0.00 | 0.00 | 0.26 | 0.25 | 0.25 | -0.01 | 0.00 | 0.00 | 0.663 | 0.188 | 44.78 | 5.3 |
| 24.0 | 0.41 | 0.41 | 0.41 | 0.01 | 0.00 | 0.00 | 0.24 | 0.23 | 0.23 | -0.01 | 0.00 | 0.00 | 0.664 | 0.175 | 42.67 | 5.1 |

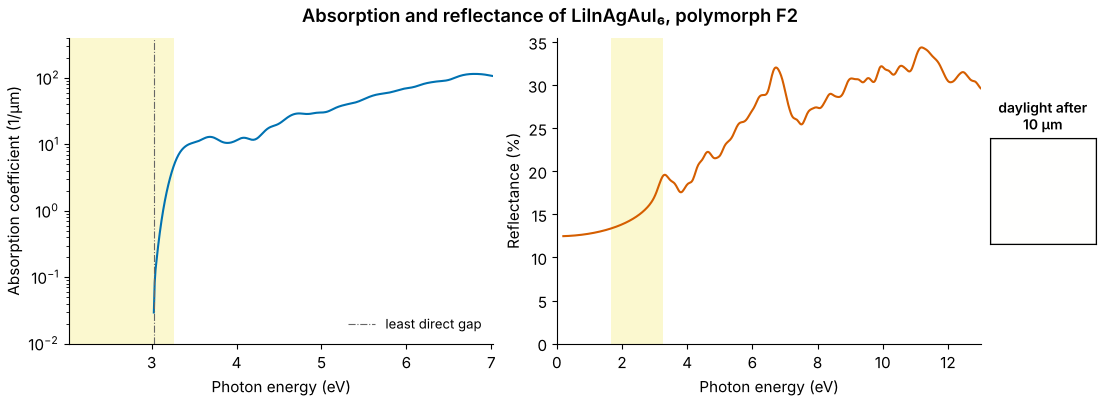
The absorption coefficient of the mean permittivity (left), and the reflectance face on as a mean over polarisations, smoothed by 0.05 eV (middle), moved up by 0.64 eV to HSE06's gap. Yellow marks the visible range. The square is the colour of daylight after 10 µm of the crystal, with no loss to reflection.

Daylight that has passed 10 µm of the crystal has the CIELAB coordinates L* 100, a* 0, b* 1, which is colourless. With no shift it has L* 94, a* -7, b* 140, which is yellow. Daylight and the eye are the CIE's standards, D65 and the observer of 1931. Excitons, which are left out, absorb below the gap, and so could colour it.

These are the most prominent peaks of the mean ε₂ between bands below 13 eV, after smoothing by 0.1 eV. The shares are those of the transitions within 0.25 eV of each, by the shells on which they start and end.

| Energy (eV) | ε₂ | Largest shares |
| --- | --- | --- |
| 6.64 | 7.26 | I p → I p 18%, I p → In p 14% and I p → I d 9% |

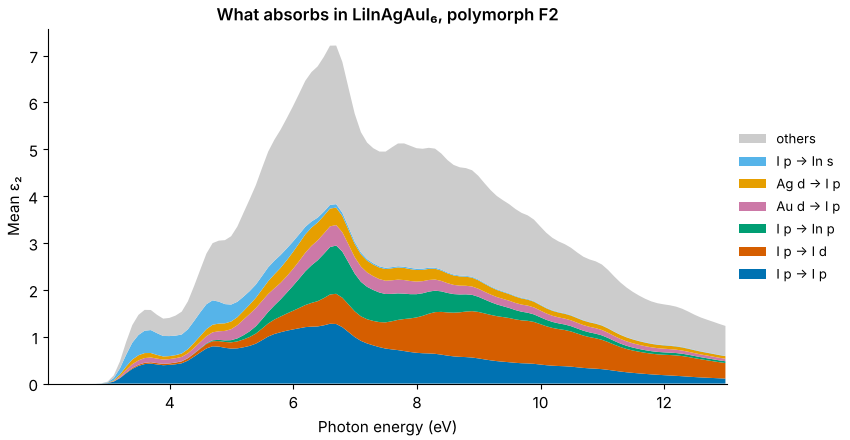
The mean ε₂, moved up by 0.64 eV to HSE06's gap, smoothed by 0.1 eV and split by the shells on which its transitions start and end. The shares are those at the coarser mesh's points, by the states' weights in the atoms' spheres.

#### Energy loss and films

A fast electron loses energy in proportion to −Im(1/ε), which peaks at a plasmon, where ε₁ passes through zero. A peak at which ε₁ stays far from zero comes from transitions between bands, and the main plasmon can lie above the range shown. Local fields, which are left out, move such peaks, and transitions above 30 eV count here only by their static part.

A free-standing film of thickness d passes the share |(1 − r²) e^(iδ) / (1 − r² e^(2iδ))|² of the light, with r = (√ε − 1)/(√ε + 1) and δ = 2π √ε d/λ. The table gives it in %, for the mean permittivity.

| Wavelength (nm) | 50 nm | 200 nm | 1000 nm |
| --- | --- | --- | --- |
| 193 | 0.7 | 0.0 | 0.0 |
| 248 | 15.4 | 0.2 | 0.0 |
| 355 | 38.2 | 8.2 | 0.0 |
| 405 | 51.5 | 49.4 | 72.9 |
| 486 | 54.8 | 87.8 | 61.9 |
| 589 | 60.8 | 56.9 | 57.2 |
| 656 | 64.7 | 65.2 | 61.5 |
| 1064 | 81.1 | 80.6 | 99.8 |
| 1550 | 89.8 | 60.6 | 71.2 |
| 2500 | 95.7 | 66.9 | 67.9 |

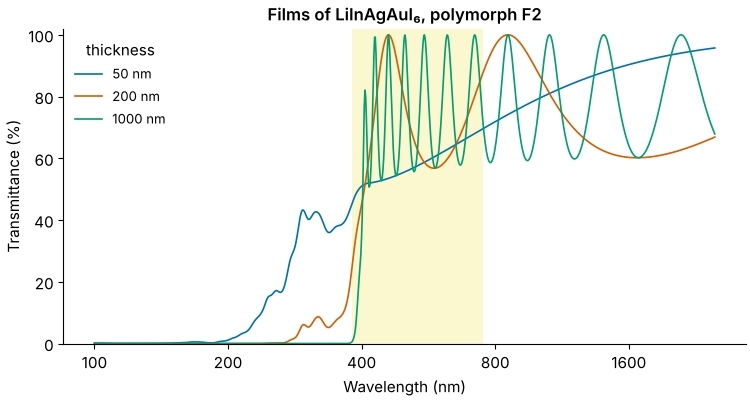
The transmittance of free-standing films of fine grains, with their interference fringes, moved up by 0.64 eV to HSE06's gap. Yellow marks the visible range.

#### Refractive index

Under the gap the principal indices are the roots of the tensor's eigenvalues, and the birefringence is the greatest less the least. The lattice's part, which lowers the index in the infrared, is left out.

| Wavelength (nm) | Least | Middle | Greatest | Mean | Birefringence |
| --- | --- | --- | --- | --- | --- |
| 486 | 2.221 | 2.271 | 2.308 | 2.267 | 0.088 |
| 589 | 2.152 | 2.200 | 2.239 | 2.197 | 0.087 |
| 656 | 2.128 | 2.176 | 2.214 | 2.173 | 0.086 |
| 1064 | 2.077 | 2.122 | 2.159 | 2.119 | 0.083 |
| 1550 | 2.062 | 2.107 | 2.143 | 2.104 | 0.081 |
| 2500 | 2.054 | 2.099 | 2.135 | 2.096 | 0.081 |
| 5000 | 2.051 | 2.095 | 2.131 | 2.092 | 0.080 |

The Abbe number is (n₅₈₉ − 1)/(n₄₈₆ − n₆₅₆) = 1.1970/0.09368 = 13. Infrared phonons and excitons, which are missing, would both lower it.

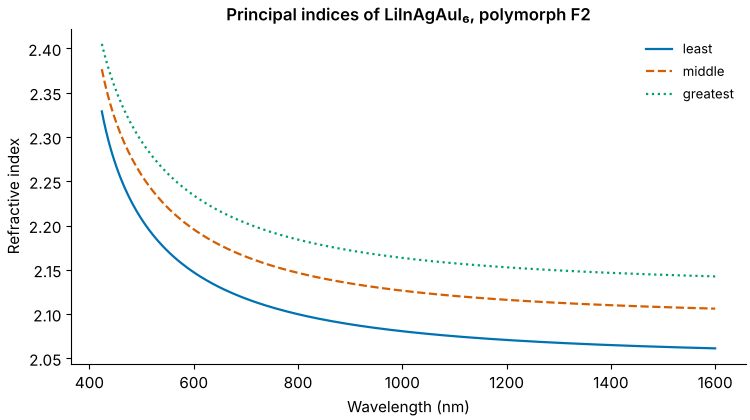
The three principal refractive indices where the crystal doesn't absorb by direct transitions, moved up by 0.64 eV to HSE06's gap. The lattice's part is left out.

Up to 2.27 eV the mean permittivity fits Sellmeier's form n² = 2.5037 + 1.8701 λ²/(λ² − 0.06782), with λ in µm, and misses by 3.3e-04 as a root mean square. From it come the group index, n − λ dn/dλ, and the dispersion of the group velocity, λ³/(2πc²) d²n/dλ². The lattice's part, which turns the dispersion negative in the infrared, is left out.

| Wavelength (nm) | Index | Group index | Dispersion (fs²/mm) |
| --- | --- | --- | --- |
| 589 | 2.197 | 2.454 | 1034 |
| 656 | 2.173 | 2.365 | 813 |
| 1064 | 2.120 | 2.179 | 364 |
| 1550 | 2.104 | 2.131 | 226 |
| 2500 | 2.096 | 2.106 | 133 |

#### Excitons

The gap is indirect, so this is the exciton between the two band edges, and not the one that light makes directly. The band structure's run gave the edges' curvatures along x, y and z, as inverse masses in units of the free electron's: -0.304, 0.325, 0.084 for holes and 2.005, 1.974, 1.827 for electrons. Their means are 0.035 and 1.935, so the reduced mass is μ = 1/(0.035 + 1.935) = 0.508. With the electronic permittivity ε = 4.37, the hydrogen model binds an exciton by 13.606 eV × μ/ε² = 361 meV, at a radius of 0.529 Å × ε/μ = 4.6 Å. That radius is under 8 Å, the least at which the model is trusted here, so the number only says that the exciton is tightly bound.

#### As a solar absorber

A film of thickness d with a mirror behind it absorbs the share 1 − exp(−2αd) of each energy in the standard spectrum AM1.5G (ASTM G173, 1000 W/m²), which gives its short-circuit current J. Its dark current is taken as the emission of a perfect absorber with its gap of 2.9918 eV, without spin–orbit coupling, at 300 K: J₀ = 2πq (kT)³ (x² + 2x + 2) exp(−x)/(h³c²) = 2.05e-44 mA/cm², with q the electron's charge and x the gap over kT. So a weak edge lowers the current, and isn't allowed to raise the open-circuit voltage, V = kT ln(J/J₀ + 1)/q. The efficiency is the greatest power on the diode's curve, J × V × the fill factor, over the sunlight's. All the sunlight above the gap would give 1.9 mA/cm² and 4.7%, which is Shockley and Queisser's limit. Defects, reflection and transport are left out.

| Thickness (nm) | J (mA/cm²) | Share of the light above the gap (%) | V (V) | Fill factor | Efficiency (%) |
| --- | --- | --- | --- | --- | --- |
| 50 | 0.66 | 34 | 2.590 | 0.944 | 1.6 |
| 100 | 0.93 | 49 | 2.599 | 0.945 | 2.3 |
| 200 | 1.15 | 60 | 2.604 | 0.945 | 2.8 |
| 500 | 1.33 | 70 | 2.608 | 0.945 | 3.3 |
| 1000 | 1.44 | 76 | 2.610 | 0.945 | 3.6 |
| 2000 | 1.55 | 81 | 2.612 | 0.945 | 3.8 |
| 5000 | 1.65 | 87 | 2.614 | 0.945 | 4.1 |

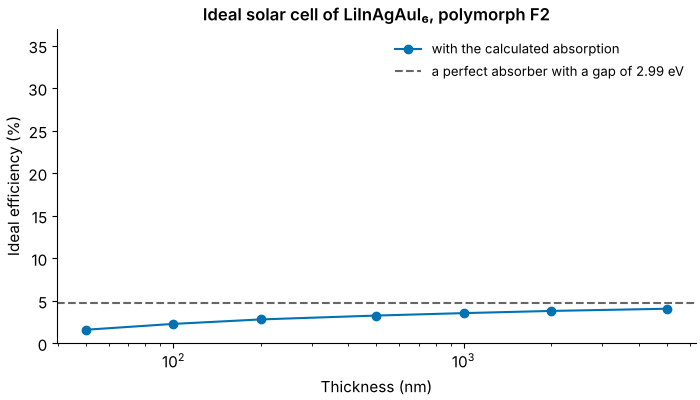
An ideal solar cell's efficiency against the film's thickness, with two passes of the light and a perfect absorber's dark current.

#### Error bars

Each value was found again from the coarser mesh's spectrum, and with the gap raised by its own error bar. Its error bar is the root of the sum of the two changes' squares. That covers the sampling of the Brillouin zone alone. The last column has each value with r²SCAN+rVV10's own gap, and so shows how much it hangs on the functional. Neither covers excitons, local fields or the lattice's motion.

|  | Finer mesh | Coarser mesh | Gap raised by its error bar | ± | With no shift |
| --- | --- | --- | --- | --- | --- |
| Mean electronic permittivity after the shift | 4.373 | 4.384 | 4.369 | 0.011 | 4.732 |
| Least principal permittivity | 4.200 | 4.183 | 4.196 | 0.018 | 4.537 |
| Greatest principal permittivity | 4.536 | 4.538 | 4.531 | 0.005 | 4.916 |
| Mean index at 589 nm | 2.1970 | 2.2009 | 2.1954 | 0.0043 | 2.3507 |
| Birefringence at 589 nm without local fields | 0.0871 | 0.0964 | 0.0870 | 0.0093 | 0.0880 |
| Abbe number | 12.8 | 12.5 | 12.9 | 0.2 | – |
| Energy at which absorption first reaches 1 per µm (eV) | 3.134 | 3.116 | 3.143 | 0.020 | 2.506 |
| Absorption 0.5 eV above the least direct gap (1/µm) | 10.91 | 11.64 | 10.94 | 0.73 | 8.81 |
| Absorption 1 eV above the least direct gap (1/µm) | 11.97 | 12.86 | 12.00 | 0.89 | 9.95 |
| Ideal solar efficiency of a 500 nm film (%) | 3.27 | 3.40 | 3.21 | 0.14 | 12.00 |
| Ideal solar efficiency of a 2 µm film (%) | 3.82 | 3.88 | 3.74 | 0.10 | 13.46 |
| Solar limit of a perfect absorber with the same gap (%) | 4.71 | 4.71 | 4.60 | 0.11 | 15.49 |
| Reflectance at 589 nm (%) | 14.02 | 14.07 | 13.99 | 0.06 | 16.25 |

The error bar of HSE06's gaps is the 0.0087 eV between its two meshes, and covers the mesh alone.

#### Limits

The shift rests on HSE06. Another hybrid can give another gap, which the error bars don't cover.

The exciton's radius is too small for the hydrogen model, so its binding is only a rough size.

Local fields differ between the axes, so they can change the birefringence by far more than its error bar here. A self-consistent response to a field includes them, and this spectrum doesn't.

Gaussians at a few k-points give the absorption just above the edge as separate bumps, and what they spill under the least direct gap is cut from ε₂ but kept in ε₁. So the onset and any thin film's efficiency are rough.



Further known sources of error: the limited number of empty bands.

## Carrier masses

The bands are VASP's, in r²SCAN, with a Hubbard U where the polymorph has one.

### Carrier masses of LiInAgAuI6 (F2)

The values are means over the orderings F2-1 (13%) and F2-6 (87%), by the shares that they stand for at 300 K. Each is treated as a perfect crystal, so the scattering by disorder among them is left out.

### Ordering F2-1

#### The bands

The cell, in Å, is the one relaxed in r²SCAN+rVV10, with 20 atoms. Tensors below are in its Cartesian frame, directions in square brackets are the nearest short multiples of its vectors, within 8°, and k-points are fractions of its reciprocal vectors.

```
   -2.5041     0.0000     5.5181
    7.0316    -9.5867    -0.0044
    7.0316     9.5867    -0.0044
```

The density was found in r²SCAN without spin–orbit coupling, in VASP, with plane waves to 500 eV on a 5×3×3 mesh. rVV10, which serves the forces, is left out.

VASP printed these iterations, with the energy, its change and the residuals:

```
       N       E                     dE             d eps       ncg     rms          rms(c)
DAV:   1    -0.498786643233E+03   -0.49879E+03   -0.66190E+00  6675   0.213E+01    0.493E+00
DAV:   2    -0.498664386994E+03    0.12226E+00   -0.10270E+00  7410   0.119E+01    0.474E+00
DAV:   3    -0.498656071066E+03    0.83159E-02   -0.26652E-01  7230   0.385E+00    0.356E+00
DAV:   4    -0.498670300764E+03   -0.14230E-01   -0.93326E-02  6615   0.464E+00    0.105E+00
DAV:   5    -0.498656027209E+03    0.14274E-01   -0.34204E-02  6375   0.340E+00    0.343E-01
DAV:   6    -0.498657095501E+03   -0.10683E-02   -0.34095E-02  7575   0.126E+00    0.362E-01
DAV:   7    -0.498657165266E+03   -0.69765E-04   -0.27158E-03  6705   0.281E-01    0.374E-01
DAV:   8    -0.498657103327E+03    0.61939E-04   -0.89167E-05  3465   0.107E-01    0.255E-01
DAV:   9    -0.498656984275E+03    0.11905E-03   -0.17625E-03  6810   0.485E-01    0.468E-02
DAV:  10    -0.498657033315E+03   -0.49041E-04   -0.47030E-04  5175   0.115E-01    0.836E-02
DAV:  11    -0.498656994861E+03    0.38454E-04   -0.22844E-05  2640   0.127E-01    0.256E-02
DAV:  12    -0.498656989897E+03    0.49634E-05   -0.27256E-05  2730   0.859E-02    0.206E-02
DAV:  13    -0.498656996985E+03   -0.70880E-05   -0.25423E-05  2640   0.931E-02    0.354E-02
DAV:  14    -0.498656985659E+03    0.11327E-04   -0.31843E-05  2640   0.109E-01    0.103E-02
DAV:  15    -0.498656988040E+03   -0.23814E-05   -0.52001E-05  2760   0.762E-02    0.222E-02
DAV:  16    -0.498656989971E+03   -0.19315E-05   -0.19445E-05  2640   0.721E-02
   1 F= -.49865699E+03 E0= -.49865699E+03  d E =-.926869E-59
```

Transport needs the bands' slopes within a few kT of each edge, which a uniform mesh smooths over where a valley is narrow. So the levels were found on an 8×4×4 mesh, and its spacing was then halved, up to three times, wherever a band bends sharply near an edge. That gave 56 distinct k-points, 44 of them on the uniform mesh. 16 valence and 3 conduction bands come within 1.2 eV of the edges, and BoltzTraP2 fitted each by a Fourier series that reaches 81 Å in real space. The density, the levels and the fit took 829 s on 60 CPUs (Intel Xeon).

These are the levels in eV that VASP returned at those k-points, beginning with the nearest to either edge. V1 is the highest valence level and C1 the lowest conduction level.

| k | V3 | V2 | V1 | C1 | C2 | C3 |
| --- | --- | --- | --- | --- | --- | --- |
| (0.5, 0, 0.5) | 1.2969 | 1.5246 | 1.6153 | 4.2368 | 4.2934 | 5.1294 |
| (0, 0, 0) | 1.2569 | 1.4105 | 1.4324 | 3.9778 | 4.2705 | 4.9410 |
| (0.5, 0.25, 0.25) | 1.2851 | 1.5396 | 1.6063 | 4.2492 | 4.2877 | 5.1226 |
| (0.5, 0, 0.25) | 1.2895 | 1.5506 | 1.6001 | 4.2702 | 4.3167 | 5.1654 |
| (0.375, 0, 0.25) | 1.2609 | 1.5202 | 1.5930 | 4.2899 | 4.3263 | 5.1406 |
| (0.375, 0, 0) | 1.2684 | 1.5495 | 1.5916 | 4.2480 | 4.3349 | 5.0595 |
| (0.375, 0.25, 0.25) | 1.2880 | 1.5202 | 1.5908 | 4.3109 | 4.3230 | 5.1760 |
| (0.375, 0.25, 0.5) | 1.3080 | 1.4900 | 1.5908 | 4.2847 | 4.3222 | 5.1358 |
| (0.5, 0, 0) | 1.2920 | 1.5792 | 1.5908 | 4.2988 | 4.3391 | 5.2121 |
| (0.5, 0.25, 0.5) | 1.2802 | 1.4993 | 1.5894 | 4.2627 | 4.2928 | 5.1986 |
| (0.5, 0.25, −0.25) | 1.2606 | 1.5105 | 1.5826 | 4.2897 | 4.3183 | 5.2489 |
| (0.062, 0, 0) | 1.2615 | 1.4052 | 1.4361 | 4.0119 | 4.2798 | 4.9605 |
| (0.375, 0, 0.5) | 1.2763 | 1.4974 | 1.5799 | 4.2605 | 4.3079 | 5.1833 |
| (0.375, 0, −0.25) | 1.2482 | 1.5281 | 1.5779 | 4.2269 | 4.3141 | 5.1165 |
| (0.375, 0.25, −0.25) | 1.2699 | 1.4930 | 1.5773 | 4.2675 | 4.3224 | 5.0976 |
| (0, 0, 0.125) | 1.2718 | 1.4013 | 1.4272 | 4.0173 | 4.2782 | 4.9370 |
| (0.062, 0, −0.125) | 1.2656 | 1.3843 | 1.4422 | 4.0244 | 4.2787 | 4.9373 |
| (0, 0.125, −0.125) | 1.2709 | 1.3825 | 1.4240 | 4.0259 | 4.2827 | 4.9290 |
| (0.5, 0.5, 0.5) | 1.2434 | 1.4696 | 1.5589 | 4.2879 | 4.2903 | 5.2757 |
| (0.25, 0, 0.25) | 1.2399 | 1.4435 | 1.5562 | 4.2433 | 4.3270 | 4.9757 |
| (0.375, 0.5, 0.5) | 1.3179 | 1.4604 | 1.5516 | 4.2953 | 4.2967 | 5.1360 |
| (0.25, 0, 0) | 1.2131 | 1.4900 | 1.5414 | 4.1858 | 4.3314 | 5.0873 |
| (0.062, 0.125, −0.125) | 1.2601 | 1.3832 | 1.4343 | 4.0552 | 4.2906 | 4.9496 |
| (0.375, 0.5, −0.25) | 1.2862 | 1.4738 | 1.5350 | 4.2681 | 4.2832 | 5.1757 |
| (0.25, 0, 0.5) | 1.2782 | 1.4022 | 1.5343 | 4.2782 | 4.3023 | 5.0179 |
| (0.25, 0.25, 0.25) | 1.2431 | 1.4304 | 1.5299 | 4.3169 | 4.3396 | 4.9956 |
| (0.062, 0, 0.125) | 1.2784 | 1.4073 | 1.4245 | 4.0663 | 4.2930 | 4.9725 |
| (0.25, 0.25, −0.25) | 1.2753 | 1.4524 | 1.5262 | 4.2438 | 4.3325 | 5.0859 |
| (0.375, −0.25, −0.25) | 1.2707 | 1.5193 | 1.5240 | 4.2277 | 4.2798 | 5.1807 |
| (0.25, 0.25, 0.5) | 1.2732 | 1.4270 | 1.5212 | 4.3087 | 4.3494 | 5.0943 |
| (0.25, 0, −0.25) | 1.2054 | 1.4551 | 1.5151 | 4.2133 | 4.3187 | 5.1142 |
| (0.125, 0, −0.125) | 1.2325 | 1.3935 | 1.4598 | 4.0844 | 4.2942 | 4.9813 |
| (0.125, 0, 0) | 1.2427 | 1.4294 | 1.4470 | 4.0859 | 4.3012 | 5.0179 |
| (0.25, 0.5, −0.25) | 1.3250 | 1.4242 | 1.4999 | 4.2694 | 4.2836 | 5.0097 |
| (0.25, 0.5, 0.5) | 1.3181 | 1.4333 | 1.4982 | 4.3087 | 4.3249 | 5.0862 |
| (0.25, −0.25, −0.25) | 1.2566 | 1.4152 | 1.4909 | 4.2253 | 4.2821 | 5.0342 |
| (0.188, 0.125, −0.125) | 1.2308 | 1.4503 | 1.4884 | 4.1725 | 4.3246 | 5.0786 |
| (0.188, 0, 0) | 1.2170 | 1.4650 | 1.4854 | 4.1496 | 4.3212 | 5.0848 |
| (0.188, 0, −0.125) | 1.1966 | 1.4448 | 1.4801 | 4.1508 | 4.3137 | 5.0637 |
| (0, 0, 0.25) | 1.2909 | 1.3802 | 1.4109 | 4.1138 | 4.2954 | 4.9294 |
| (0.125, 0.125, −0.125) | 1.2386 | 1.4124 | 1.4533 | 4.1184 | 4.3084 | 5.0094 |
| (0.125, 0, −0.25) | 1.2589 | 1.3561 | 1.4686 | 4.1295 | 4.2948 | 4.9388 |
| (0.125, 0, 0.125) | 1.2657 | 1.4251 | 1.4498 | 4.1310 | 4.3129 | 5.0296 |
| (0.125, 0, 0.5) | 1.3105 | 1.3363 | 1.4596 | 4.2637 | 4.2924 | 4.9164 |
| (0.125, −0.25, −0.25) | 1.3018 | 1.3804 | 1.4575 | 4.2042 | 4.2851 | 4.9289 |
| (0.125, 0.25, −0.25) | 1.2526 | 1.3821 | 1.4554 | 4.1963 | 4.3259 | 4.9871 |
| (0.125, 0.5, −0.25) | 1.2847 | 1.3846 | 1.4538 | 4.2757 | 4.3081 | 4.9857 |
| (0.125, 0, 0.25) | 1.2665 | 1.3973 | 1.4534 | 4.1966 | 4.3198 | 5.0049 |
| (0, 0.25, −0.25) | 1.2694 | 1.3126 | 1.4151 | 4.1397 | 4.3116 | 4.8957 |
| (0.125, 0.25, 0.5) | 1.2709 | 1.3190 | 1.4326 | 4.2886 | 4.3398 | 4.8909 |
| (0.125, 0.25, 0.25) | 1.2605 | 1.3466 | 1.4161 | 4.2917 | 4.3312 | 4.9020 |
| (0, 0.25, 0.25) | 1.2703 | 1.3746 | 1.4083 | 4.2536 | 4.3100 | 4.9306 |
| (0.125, 0.5, 0.5) | 1.2791 | 1.3983 | 1.4066 | 4.3071 | 4.3476 | 4.9532 |
| (0, 0.25, 0.5) | 1.2383 | 1.3290 | 1.4007 | 4.2741 | 4.3305 | 4.8894 |
| (0, 0.5, 0.5) | 1.1848 | 1.3387 | 1.4005 | 4.2971 | 4.3491 | 4.8386 |
| (0, 0, 0.5) | 1.2971 | 1.3449 | 1.3824 | 4.2723 | 4.2969 | 4.9292 |

BoltzTraP2 returned 1.6153 eV for the valence band's top and 3.9778 eV for the conduction band's bottom. Their difference is a gap of 2.363 eV, against 2.339 eV in the run that relaxed the cell, which had rVV10 and other settings. A semilocal gap is too narrow, and a hybrid functional widens it by mixing in exact exchange. In separate runs in our DFT code, the dielectric-dependent hybrid of r²SCAN made this state's gap 1.442 eV wider than r²SCAN did, so for transport the two sides were moved that much further apart. That matters only for carriers that heat excites across it, and leaves the masses as they are.

A series can swing between its points, so 40 further k-points beside the edges were calculated and kept out of the fit:

| k | V1 calculated | V1 fitted | C1 calculated | C1 fitted |
| --- | --- | --- | --- | --- |
| (0.005, 0.018, −0.007) | 1.4322 | 1.4323 | 3.9790 | 3.9790 |
| (−0.014, 0.013, 0.039) | 1.4331 | 1.4331 | 3.9825 | 3.9826 |
| (0.035, −0.048, 0.024) | 1.4339 | 1.4342 | 3.9915 | 3.9915 |
| (−0.028, −0.088, 0.102) | 1.4293 | 1.4293 | 4.0123 | 4.0123 |
| (0.005, 0.018, 0.243) | 1.4105 | 1.4098 | 4.1174 | 4.1173 |
| (−0.014, 0.013, 0.289) | 1.4106 | 1.4088 | 4.1455 | 4.1473 |
| (0.035, −0.048, 0.274) | 1.4063 | 1.4103 | 4.1425 | 4.1430 |
| (−0.028, −0.088, 0.352) | 1.4065 | 1.4119 | 4.1724 | 4.1761 |
| (0.005, 0.268, −0.257) | 1.4146 | 1.4143 | 4.1524 | 4.1524 |
| (−0.014, 0.263, −0.211) | 1.4157 | 1.4168 | 4.1292 | 4.1295 |
| (0.035, 0.202, −0.226) | 1.4221 | 1.4226 | 4.1102 | 4.1103 |
| (−0.028, 0.162, −0.148) | 1.4248 | 1.4248 | 4.0544 | 4.0545 |
| (0.13, 0.018, −0.007) | 1.4472 | 1.4488 | 4.0948 | 4.0949 |
| (0.111, 0.013, 0.039) | 1.4379 | 1.4402 | 4.0829 | 4.0831 |
| (0.16, −0.048, 0.024) | 1.4617 | 1.4646 | 4.1245 | 4.1246 |
| (0.097, −0.088, 0.102) | 1.4418 | 1.4412 | 4.0762 | 4.0763 |
| (0.13, 0.018, −0.257) | 1.4710 | 1.4708 | 4.1378 | 4.1377 |
| (0.111, 0.013, −0.211) | 1.4610 | 1.4613 | 4.0992 | 4.0989 |
| (0.16, −0.048, −0.226) | 1.4794 | 1.4808 | 4.1490 | 4.1474 |
| (0.097, −0.088, −0.148) | 1.4546 | 1.4560 | 4.0713 | 4.0709 |
| (0.38, 0.018, −0.007) | 1.5924 | 1.5924 | 4.2535 | 4.2532 |
| (0.361, 0.013, 0.039) | 1.5933 | 1.5931 | 4.2497 | 4.2496 |
| (0.41, −0.048, 0.024) | 1.5919 | 1.5924 | 4.2655 | 4.2649 |
| (0.347, −0.088, 0.102) | 1.5875 | 1.5875 | 4.2383 | 4.2383 |
| (0.38, 0.018, 0.243) | 1.5944 | 1.5943 | 4.2924 | 4.2928 |
| (0.361, 0.013, 0.289) | 1.5890 | 1.5895 | 4.2914 | 4.2913 |
| (0.41, −0.048, 0.274) | 1.5931 | 1.5917 | 4.2897 | 4.2887 |
| (0.347, −0.088, 0.352) | 1.5737 | 1.5728 | 4.2803 | 4.2783 |
| (−0.495, 0.018, 0.243) | 1.6002 | 1.6007 | 4.2670 | 4.2670 |
| (0.486, 0.013, 0.289) | 1.6031 | 1.6033 | 4.2666 | 4.2670 |
| (−0.465, −0.048, 0.274) | 1.5997 | 1.6001 | 4.2586 | 4.2586 |
| (0.472, −0.088, 0.352) | 1.5965 | 1.5968 | 4.2690 | 4.2694 |
| (−0.495, 0.018, 0.493) | 1.6149 | 1.6149 | 4.2368 | 4.2369 |
| (0.486, 0.013, −0.461) | 1.6144 | 1.6144 | 4.2374 | 4.2375 |
| (−0.465, −0.048, −0.476) | 1.6135 | 1.6138 | 4.2421 | 4.2426 |
| (0.472, −0.088, −0.398) | 1.6069 | 1.6055 | 4.2351 | 4.2355 |
| (−0.495, 0.268, 0.243) | 1.6049 | 1.6040 | 4.2467 | 4.2467 |
| (0.486, 0.263, 0.289) | 1.6097 | 1.6081 | 4.2553 | 4.2543 |
| (−0.465, 0.202, 0.274) | 1.5946 | 1.5926 | 4.2352 | 4.2360 |
| (0.472, 0.162, 0.352) | 1.6124 | 1.6127 | 4.2557 | 4.2561 |

Over all the bands, weighted by how near each level is to its edge, the root mean square miss is 1.5 meV. The series doesn't overshoot the calculated edges.

#### Valleys and band edges

A valley is a minimum of a band's distance from the gap. Minima with a barrier of under 15 meV between them count as one valley, which is placed at a point of symmetry if it holds one, and its depth is that of its lowest point. These lie within 0.3 eV of their edge. Copies are those that symmetry makes, less any that are joined in that way, and more copies or bands hold more carriers at the same energy.

| Carriers | k | Depth (eV) | Copies | Bands |
| --- | --- | --- | --- | --- |
| holes | (0.5, 0, 0.5) | 0.000 | 1 | 1 |
| holes | (0.5, 0, 0) | 0.036 | 1 | 1 |
| holes | (0.278, −0.444, −0.417) | 0.279 | 2 | 1 |
| electrons | (0, 0, 0) | 0.000 | 1 | 1 |
| electrons | (0, 0, 0) | 0.293 | 1 | 1 |

The highest valence band is 0.23 eV wide among the calculated points, and the lowest conduction band 0.34 eV.

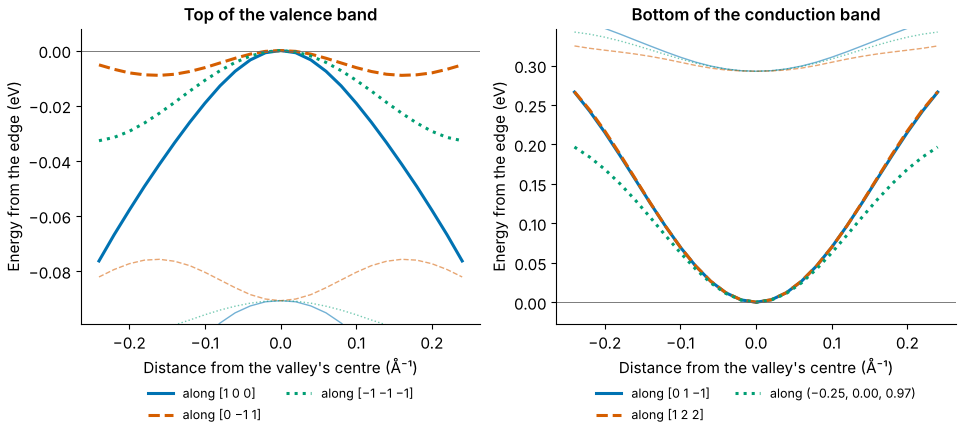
The interpolated bands of ordering F2-1 of LiInAgAuI6 (F2) near each edge, in r²SCAN, along the three principal axes of that side's conductivity. Thick lines are the band at the edge, and thin ones any of the next three that come into view. The two panels have their own scales.

The band at the holes' edge, in eV from that edge, through k = (0.5, 0, 0.5):

| Distance (Å⁻¹) | Along [1 0 0] | Along [0 −1 1] | Along [−1 −1 −1] |
| --- | --- | --- | --- |
| −0.24 | −0.0763 | −0.0052 | −0.0327 |
| −0.22 | −0.0668 | −0.0068 | −0.0315 |
| −0.20 | −0.0579 | −0.0081 | −0.0293 |
| −0.18 | −0.0493 | −0.0088 | −0.0263 |
| −0.16 | −0.0412 | −0.0090 | −0.0227 |
| −0.14 | −0.0334 | −0.0086 | −0.0188 |
| −0.12 | −0.0260 | −0.0076 | −0.0147 |
| −0.10 | −0.0191 | −0.0062 | −0.0108 |
| −0.08 | −0.0128 | −0.0045 | −0.0073 |
| −0.06 | −0.0075 | −0.0028 | −0.0043 |
| −0.04 | −0.0034 | −0.0013 | −0.0020 |
| −0.02 | −0.0008 | −0.0003 | −0.0005 |
| 0.00 | 0.0000 | 0.0000 | 0.0000 |
| 0.02 | −0.0008 | −0.0003 | −0.0005 |
| 0.04 | −0.0034 | −0.0013 | −0.0020 |
| 0.06 | −0.0075 | −0.0028 | −0.0043 |
| 0.08 | −0.0128 | −0.0045 | −0.0073 |
| 0.10 | −0.0191 | −0.0062 | −0.0108 |
| 0.12 | −0.0260 | −0.0076 | −0.0147 |
| 0.14 | −0.0334 | −0.0086 | −0.0188 |
| 0.16 | −0.0412 | −0.0090 | −0.0227 |
| 0.18 | −0.0493 | −0.0088 | −0.0263 |
| 0.20 | −0.0579 | −0.0081 | −0.0293 |
| 0.22 | −0.0668 | −0.0068 | −0.0315 |
| 0.24 | −0.0763 | −0.0052 | −0.0327 |

Its rise is its mean move away from the gap at ±0.04 Å⁻¹, and a parabola has m/mₑ = 3.81 eV Å² × k² over that rise. These masses are the fitted series' at this one point, and the next section's average over all the warm carriers. A rise that is smaller than the fit's miss of 1.5 meV gives only a rough one.

| Along | Rise (meV) | Mass (mₑ) |
| --- | --- | --- |
| [1 0 0] | 3.40 | 1.8 |
| [0 −1 1] | 1.30 | 4.7 |
| [−1 −1 −1] | 2.00 | 3.0 |

The band at the electrons' edge, in eV from that edge, through k = (0, 0, 0):

| Distance (Å⁻¹) | Along [0 1 −1] | Along [1 2 2] | Along (−0.25, 0.00, 0.97) |
| --- | --- | --- | --- |
| −0.24 | 0.2663 | 0.2667 | 0.1967 |
| −0.22 | 0.2422 | 0.2438 | 0.1840 |
| −0.20 | 0.2153 | 0.2171 | 0.1685 |
| −0.18 | 0.1862 | 0.1878 | 0.1503 |
| −0.16 | 0.1561 | 0.1571 | 0.1298 |
| −0.14 | 0.1258 | 0.1262 | 0.1077 |
| −0.12 | 0.0967 | 0.0967 | 0.0849 |
| −0.10 | 0.0697 | 0.0697 | 0.0626 |
| −0.08 | 0.0460 | 0.0461 | 0.0421 |
| −0.06 | 0.0265 | 0.0267 | 0.0245 |
| −0.04 | 0.0120 | 0.0121 | 0.0111 |
| −0.02 | 0.0030 | 0.0031 | 0.0028 |
| 0.00 | 0.0000 | 0.0000 | 0.0000 |
| 0.02 | 0.0030 | 0.0031 | 0.0028 |
| 0.04 | 0.0120 | 0.0121 | 0.0111 |
| 0.06 | 0.0265 | 0.0267 | 0.0245 |
| 0.08 | 0.0460 | 0.0461 | 0.0421 |
| 0.10 | 0.0697 | 0.0697 | 0.0626 |
| 0.12 | 0.0967 | 0.0967 | 0.0849 |
| 0.14 | 0.1258 | 0.1262 | 0.1077 |
| 0.16 | 0.1561 | 0.1571 | 0.1298 |
| 0.18 | 0.1862 | 0.1878 | 0.1503 |
| 0.20 | 0.2153 | 0.2171 | 0.1685 |
| 0.22 | 0.2422 | 0.2438 | 0.1840 |
| 0.24 | 0.2663 | 0.2667 | 0.1967 |

Its rises and masses are found in the same way.

| Along | Rise (meV) | Mass (mₑ) |
| --- | --- | --- |
| [0 1 −1] | 12.00 | 0.51 |
| [1 2 2] | 12.10 | 0.50 |
| (−0.25, 0.00, 0.97) | 11.10 | 0.55 |

#### Effective masses

The mass that counts for conduction averages over every valley and band that the carriers occupy. With one time τ between collisions, σ = ne²τ/m, so the calculated σ/τ and n give the tensor 1/m without any knowledge of τ.

For holes at 300 K, BoltzTraP2 returned these densities and conductivities, with σ/τ in 10¹⁶ S/(m s):

| Fermi level into the band (eV) | Holes per cm³ | xx | xy | xz | yy | yz | zz |
| --- | --- | --- | --- | --- | --- | --- | --- |
| −0.270 | 1.16×10¹⁶ | 0.0041 | 0.0000 | −0.0029 | 0.0036 | 0.0000 | 0.0107 |
| −0.250 | 2.51×10¹⁶ | 0.0088 | 0.0000 | −0.0063 | 0.0078 | 0.0000 | 0.0233 |
| −0.230 | 5.45×10¹⁶ | 0.0192 | 0.0000 | −0.0137 | 0.0170 | 0.0000 | 0.0504 |
| −0.210 | 1.18×10¹⁷ | 0.0415 | 0.0000 | −0.0297 | 0.0368 | 0.0000 | 0.1093 |
| −0.190 | 2.56×10¹⁷ | 0.0900 | 0.0000 | −0.0643 | 0.0799 | 0.0000 | 0.2369 |
| −0.170 | 5.55×10¹⁷ | 0.1950 | 0.0000 | −0.1393 | 0.1731 | 0.0000 | 0.5132 |
| −0.150 | 1.20×10¹⁸ | 0.4224 | 0.0000 | −0.3018 | 0.3749 | 0.0000 | 1.1116 |
| −0.130 | 2.60×10¹⁸ | 0.9140 | 0.0000 | −0.6534 | 0.8115 | 0.0000 | 2.4052 |
| −0.110 | 5.62×10¹⁸ | 1.9734 | 0.0000 | −1.4131 | 1.7537 | 0.0000 | 5.1937 |
| −0.090 | 1.21×10¹⁹ | 4.2416 | 0.0000 | −3.0474 | 3.7769 | 0.0000 | 11.1655 |
| −0.070 | 2.58×10¹⁹ | 9.0307 | 0.0000 | −6.5341 | 8.0745 | 0.0000 | 23.7819 |
| −0.050 | 5.44×10¹⁹ | 18.8589 | 0.0000 | −13.8430 | 17.0037 | 0.0000 | 49.7048 |

Between those rows, the 1.0×10¹⁷ holes per cm³ of a net doping of 10¹⁷ have this σ/τ, in the same unit:

```
    0.035170     0.000000    -0.025114
    0.000000     0.031201     0.000000
   -0.025114     0.000000     0.092547
```

Dividing by ne²/mₑ = 0.2818, also in that unit, gives 1/m in 1/mₑ:

```
    0.12481     0.00000    -0.08912
    0.00000     0.11072     0.00000
   -0.08912     0.00000     0.32842
```

Its principal masses are 2.8 along [1 0 0], 9.0 along [0 −1 1] and 11 along [1 1 1]. The conductivity mass of grains side by side is their harmonic mean, 5.32 mₑ. The Fermi level lies 0.214 eV from the edge, inside the gap, where one parabolic band of free electrons would hold 6.30×10¹⁵ per cm³. The density-of-states mass is therefore (1.00×10¹⁷/6.30×10¹⁵)^(2/3) = 6.31 mₑ.

With four different tenths of the k-points left out of the fit, though never the two at the edges, the conductivity mass is 5.331, 5.444, 5.270 and 5.306. Its largest change, 0.12 mₑ, is taken as the error from the sampling.

For electrons at 300 K, BoltzTraP2 returned these densities and conductivities, with σ/τ in 10¹⁶ S/(m s):

| Fermi level into the band (eV) | Electrons per cm³ | xx | xy | xz | yy | yz | zz |
| --- | --- | --- | --- | --- | --- | --- | --- |
| −0.180 | 1.04×10¹⁶ | 0.0465 | 0.0000 | 0.0016 | 0.0479 | 0.0000 | 0.0408 |
| −0.160 | 2.25×10¹⁶ | 0.1008 | 0.0000 | 0.0036 | 0.1038 | 0.0000 | 0.0883 |
| −0.140 | 4.87×10¹⁶ | 0.2184 | 0.0000 | 0.0077 | 0.2249 | 0.0000 | 0.1912 |
| −0.120 | 1.05×10¹⁷ | 0.4725 | 0.0000 | 0.0167 | 0.4866 | 0.0000 | 0.4137 |
| −0.100 | 2.28×10¹⁷ | 1.0201 | 0.0000 | 0.0360 | 1.0506 | 0.0000 | 0.8930 |
| −0.080 | 4.90×10¹⁷ | 2.1922 | 0.0000 | 0.0775 | 2.2580 | 0.0000 | 1.9181 |
| −0.060 | 1.04×10¹⁸ | 4.6668 | 0.0000 | 0.1648 | 4.8079 | 0.0000 | 4.0786 |
| −0.040 | 2.19×10¹⁸ | 9.7476 | 0.0000 | 0.3442 | 10.0468 | 0.0000 | 8.4996 |
| −0.020 | 4.46×10¹⁸ | 19.6583 | 0.0000 | 0.6941 | 20.2797 | 0.0000 | 17.0635 |
| 0.000 | 8.62×10¹⁸ | 37.4566 | 0.0000 | 1.3237 | 38.7000 | 0.0000 | 32.2373 |
| +0.020 | 1.56×10¹⁹ | 66.0883 | 0.0000 | 2.3475 | 68.4464 | 0.0000 | 56.0626 |
| +0.040 | 2.62×10¹⁹ | 107.0590 | 0.0000 | 3.8639 | 111.2490 | 0.0000 | 88.8141 |
| +0.060 | 4.10×10¹⁹ | 160.0510 | 0.0000 | 5.9769 | 167.0240 | 0.0000 | 128.6570 |
| +0.080 | 6.08×10¹⁹ | 223.6170 | 0.0000 | 8.8381 | 234.6000 | 0.0000 | 172.4250 |
| +0.100 | 8.66×10¹⁹ | 295.9050 | 0.0000 | 12.6693 | 312.5590 | 0.0000 | 216.5020 |

Between those rows, the 1.0×10¹⁷ electrons per cm³ of a net doping of 10¹⁷ have this σ/τ, in the same unit:

```
    0.4482     0.0000     0.0158
    0.0000     0.4616     0.0000
    0.0158     0.0000     0.3925
```

Dividing by ne²/mₑ = 0.2818, also in that unit, gives 1/m in 1/mₑ:

```
    1.591     0.000     0.056
    0.000     1.638     0.000
    0.056     0.000     1.393
```

Its principal masses are 0.61 along [0 −1 1], 0.62 along [1 2 2] and 0.73 along (−0.26, 0.00, 0.97). The conductivity mass of grains side by side is their harmonic mean, 0.649 mₑ. The Fermi level lies 0.121 eV from the edge, inside the gap, where one parabolic band of free electrons would hold 2.29×10¹⁷ per cm³. The density-of-states mass is therefore (1.00×10¹⁷/2.29×10¹⁷)^(2/3) = 0.576 mₑ.

With four different tenths of the k-points left out of the fit, though never the two at the edges, the conductivity mass is 0.6505, 0.6500, 0.6487 and 0.6417. Its largest change, 0.0074 mₑ, is taken as the error from the sampling. BoltzTraP2's four fits and sums, for both carriers, took 12 s on 4 CPUs (Intel Xeon @ 2.80GHz).

Hotter carriers reach further from the edge, where a band is no longer a parabola and other valleys begin:

| Carriers | T (K) | Lightest | Middle | Heaviest | Conductivity mass | Density-of-states mass |
| --- | --- | --- | --- | --- | --- | --- |
| holes | 300 | 2.76 | 9.03 | 11.0 | 5.32 | 6.31 |
| holes | 600 | 3.39 | 11.7 | 17.5 | 6.86 | 5.43 |
| holes | 900 | 4.30 | 15.4 | 22.5 | 8.77 | 4.93 |
| electrons | 300 | 0.610 | 0.623 | 0.726 | 0.649 | 0.576 |
| electrons | 600 | 1.04 | 1.10 | 1.50 | 1.19 | 0.806 |
| electrons | 900 | 2.08 | 2.26 | 3.48 | 2.48 | 1.18 |

#### The undoped crystal

A band holds carriers as N = 2(m kT/2πħ²)^(3/2) levels at its edge would, with m the density-of-states mass above. Heat then excites nᵢ = √(N_c N_v) exp(−E_g/2kT) of each kind. The gap is 2.363 + 1.442 = 3.805 eV, with the correction from the dielectric-dependent hybrid of r²SCAN, and is kept at its value for atoms at rest. Hybrids differ in how much exact exchange they mix in, and so in the gap. In the calculation of this polymorph's optics, HSE06 widens it by 2.992 − 2.349 = 0.643 eV. That would multiply nᵢ at 300 K by exp((1.442 − 0.643) eV/2kT), which is about 5.1×10⁶, and shows how uncertain nᵢ is.

| T (K) | N_c (per cm³) | N_v (per cm³) | E_g/2kT | nᵢ (per cm³) | Fermi level above the valence top (eV) |
| --- | --- | --- | --- | --- | --- |
| 300 | 1.10×10¹⁹ | 3.98×10²⁰ | 73.58 | 7.30×10⁻¹³ | 1.949 |
| 600 | 5.14×10¹⁹ | 8.97×10²⁰ | 36.79 | 22600 | 1.976 |
| 900 | 1.67×10²⁰ | 1.43×10²¹ | 24.53 | 1.09×10¹⁰ | 1.986 |

#### The Hall effect

With one kind of carrier alone, a Hall measurement gives n/r in place of the carriers' density n. With one time between collisions, the factor r is 1 for a single parabolic band, and departs from it where bands are warped or where light and heavy carriers conduct together. The sums were taken on a mesh of 99×45×45. For each carrier, S is the sum of v²(−∂f/∂E) along an axis, in 1/mₑ, and A is that of the slopes times the band's curvature in the plane of two axes, in 1/mₑ². For a field along axis 3, r₃ = A₁₂/(S₁S₂), and likewise for the others. None is given where the carriers would have to move along an axis with a mass over 3, since they would hop. A time that changes with energy would raise r. The fit and these sums took 9 s on 16 CPUs (AMD EPYC).

For electrons, axes 1, 2 and 3 lie along [0 1 −1], [1 2 2] and (−0.26, 0.00, 0.97).

| T (K) | Per cm³ | S₁ | S₂ | S₃ | A₂₃ | A₁₃ | A₁₂ | r₁ | r₂ | r₃ |
| --- | --- | --- | --- | --- | --- | --- | --- | --- | --- | --- |
| 300 | 10¹⁷ | 1.639 | 1.605 | 1.378 | 2.298 | 2.344 | 2.696 | 1.04 | 1.04 | 1.03 |
| 300 | 10¹⁹ | 1.586 | 1.546 | 1.304 | 2.106 | 2.159 | 2.523 | 1.04 | 1.04 | 1.03 |
| 300 | 10²⁰ | 1.239 | 1.172 | 0.8290 | 1.077 | 1.142 | 1.554 | 1.11 | 1.11 | 1.07 |
| 600 | 10¹⁷ | 0.9580 | 0.9055 | 0.6656 | 0.9481 | 0.9868 | 1.260 | 1.57 | 1.55 | 1.45 |
| 600 | 10¹⁹ | 0.9309 | 0.8776 | 0.6374 | 0.8951 | 0.9335 | 1.204 | 1.60 | 1.57 | 1.47 |
| 600 | 10²⁰ | 0.7464 | 0.6904 | 0.4561 | 0.5759 | 0.6090 | 0.8472 | 1.83 | 1.79 | 1.64 |
| 900 | 10¹⁷ | 0.4817 | 0.4415 | 0.2882 | 0.3632 | 0.3817 | 0.5275 | 2.86 | 2.75 | 2.48 |
| 900 | 10¹⁹ | 0.4744 | 0.4342 | 0.2819 | 0.3529 | 0.3711 | 0.5152 | 2.88 | 2.78 | 2.50 |
| 900 | 10²⁰ | 0.4181 | 0.3789 | 0.2351 | 0.2784 | 0.2943 | 0.4242 | 3.13 | 2.99 | 2.68 |

### Ordering F2-6

#### The bands

The cell, in Å, is the one relaxed in r²SCAN+rVV10, with 40 atoms. Tensors below are in its Cartesian frame, directions in square brackets are the nearest short multiples of its vectors, within 8°, and k-points are fractions of its reciprocal vectors.

```
   11.8919     0.0306     0.1124
   -3.6606    11.4075     0.0965
   -2.9535    -4.3382    10.8969
```

The density was found in r²SCAN without spin–orbit coupling, in VASP, with plane waves to 500 eV on a 3×3×3 mesh. rVV10, which serves the forces, is left out.

VASP printed these iterations, with the energy, its change and the residuals:

```
       N       E                     dE             d eps       ncg     rms          rms(c)
DAV:   1    -0.997260269327E+03   -0.99726E+03   -0.93427E+00 11205   0.146E+01    0.102E+01
DAV:   2    -0.997294365260E+03   -0.34096E-01   -0.81154E-01 13050   0.654E+00    0.601E+00
DAV:   3    -0.997301892649E+03   -0.75274E-02   -0.20482E-01 13065   0.302E+00    0.210E+00
DAV:   4    -0.997303157211E+03   -0.12646E-02   -0.31039E-02 12885   0.161E+00    0.544E-01
DAV:   5    -0.997303327919E+03   -0.17071E-03   -0.10440E-02 13440   0.611E-01    0.386E-01
DAV:   6    -0.997303585857E+03   -0.25794E-03   -0.22764E-03 11850   0.382E-01    0.165E-01
DAV:   7    -0.997303665956E+03   -0.80099E-04   -0.21516E-04  6180   0.195E-01    0.514E-02
DAV:   8    -0.997303710571E+03   -0.44615E-04   -0.12322E-04  5625   0.897E-02    0.204E-02
DAV:   9    -0.997303722046E+03   -0.11475E-04   -0.47335E-05  5235   0.119E-01    0.111E-02
DAV:  10    -0.997303720972E+03    0.10740E-05   -0.40093E-05  5175   0.782E-02
   1 F= -.99730372E+03 E0= -.99730372E+03  d E =-.271525E-11
```

Transport needs the bands' slopes within a few kT of each edge, which a uniform mesh smooths over where a valley is narrow. So the levels were found on a 4×4×4 mesh, and its spacing was then halved, up to three times, wherever a band bends sharply near an edge. That gave 56 distinct k-points, 36 of them on the uniform mesh. 30 valence and 5 conduction bands come within 1.2 eV of the edges, and BoltzTraP2 fitted each by a Fourier series that reaches 81 Å in real space. The density, the levels and the fit took 5819 s on 60 CPUs (Intel Xeon).

These are the levels in eV that VASP returned at those k-points, beginning with the nearest to either edge. V1 is the highest valence level and C1 the lowest conduction level.

| k | V3 | V2 | V1 | C1 | C2 | C3 |
| --- | --- | --- | --- | --- | --- | --- |
| (0, 0, 0) | 1.4482 | 1.5431 | 1.5715 | 3.9802 | 4.2522 | 4.3008 |
| (0.25, 0.5, −0.25) | 1.4147 | 1.4938 | 1.6023 | 4.2662 | 4.2786 | 4.3084 |
| (0.25, 0.25, −0.25) | 1.4236 | 1.5135 | 1.6007 | 4.1955 | 4.2783 | 4.3063 |
| (0.25, 0.25, 0) | 1.4250 | 1.5075 | 1.5969 | 4.2362 | 4.2516 | 4.2818 |
| (0, 0.5, 0) | 1.3969 | 1.5290 | 1.5934 | 4.2302 | 4.2477 | 4.2857 |
| (0, 0.5, 0.25) | 1.4246 | 1.4857 | 1.5879 | 4.2372 | 4.2636 | 4.2794 |
| (0, 0.25, −0.25) | 1.4447 | 1.4906 | 1.5831 | 4.1230 | 4.2680 | 4.3028 |
| (0, 0.5, 0.5) | 1.4153 | 1.4523 | 1.5831 | 4.2466 | 4.2776 | 4.2805 |
| (0, 0, 0.125) | 1.4417 | 1.5348 | 1.5690 | 4.0127 | 4.2533 | 4.2957 |
| (0.5, 0.25, −0.25) | 1.4317 | 1.4921 | 1.5821 | 4.2709 | 4.2933 | 4.2990 |
| (0, 0.25, 0) | 1.4282 | 1.5259 | 1.5815 | 4.1111 | 4.2533 | 4.2919 |
| (0.5, 0, 0.5) | 1.3861 | 1.4689 | 1.5777 | 4.2626 | 4.2747 | 4.2870 |
| (0, 0.125, 0) | 1.4426 | 1.5360 | 1.5743 | 4.0182 | 4.2554 | 4.2986 |
| (0.125, 0, 0) | 1.4445 | 1.5369 | 1.5732 | 4.0187 | 4.2571 | 4.2967 |
| (0, 0.125, −0.125) | 1.4492 | 1.5237 | 1.5762 | 4.0248 | 4.2583 | 4.3015 |
| (0.25, 0, 0) | 1.4387 | 1.5215 | 1.5759 | 4.1127 | 4.2615 | 4.2891 |
| (0, 0.125, −0.25) | 1.4435 | 1.5026 | 1.5753 | 4.0817 | 4.2570 | 4.2993 |
| (0.25, 0.5, 0) | 1.3918 | 1.4951 | 1.5729 | 4.2543 | 4.2635 | 4.2872 |
| (0, 0.125, −0.375) | 1.4430 | 1.4888 | 1.5716 | 4.1470 | 4.2390 | 4.3037 |
| (0.5, 0, 0) | 1.4340 | 1.5042 | 1.5714 | 4.2463 | 4.2616 | 4.2907 |
| (0.25, 0, −0.25) | 1.4065 | 1.5264 | 1.5711 | 4.1262 | 4.2690 | 4.3009 |
| (0.125, 0, −0.125) | 1.4326 | 1.5382 | 1.5710 | 4.0253 | 4.2581 | 4.3011 |
| (0, 0.25, 0.5) | 1.4378 | 1.4739 | 1.5708 | 4.2033 | 4.2466 | 4.3057 |
| (0.125, −0.125, 0.125) | 1.4501 | 1.5113 | 1.5705 | 4.0556 | 4.2624 | 4.2987 |
| (0.125, −0.125, 0.25) | 1.4531 | 1.4937 | 1.5700 | 4.1171 | 4.2518 | 4.2994 |
| (0.25, −0.25, −0.25) | 1.3871 | 1.5041 | 1.5699 | 4.1958 | 4.2599 | 4.3036 |
| (0.125, −0.125, 0) | 1.4368 | 1.5281 | 1.5695 | 4.0277 | 4.2610 | 4.3032 |
| (0.125, 0, 0.125) | 1.4458 | 1.5244 | 1.5688 | 4.0660 | 4.2507 | 4.2915 |
| (0, 0.25, 0.25) | 1.4098 | 1.5090 | 1.5683 | 4.1934 | 4.2256 | 4.2949 |
| (0, 0.125, 0.125) | 1.4264 | 1.5331 | 1.5682 | 4.0658 | 4.2462 | 4.2943 |
| (0.125, −0.125, −0.125) | 1.4138 | 1.5307 | 1.5672 | 4.0556 | 4.2582 | 4.3016 |
| (0, 0, 0.25) | 1.4322 | 1.5177 | 1.5662 | 4.0851 | 4.2409 | 4.2963 |
| (0.125, 0, −0.25) | 1.4173 | 1.5261 | 1.5654 | 4.0827 | 4.2555 | 4.2996 |
| (0.5, 0.25, 0.5) | 1.4285 | 1.4755 | 1.5653 | 4.2608 | 4.2830 | 4.3071 |
| (0.25, 0.5, 0.5) | 1.4481 | 1.4660 | 1.5647 | 4.2609 | 4.2798 | 4.3046 |
| (0.125, −0.125, 0.375) | 1.4529 | 1.4905 | 1.5641 | 4.1715 | 4.2334 | 4.3050 |
| (0.125, −0.125, −0.25) | 1.4011 | 1.5221 | 1.5638 | 4.1182 | 4.2448 | 4.3020 |
| (0.5, 0, 0.25) | 1.4021 | 1.5083 | 1.5623 | 4.2518 | 4.2649 | 4.2857 |
| (0.25, −0.25, 0.25) | 1.4498 | 1.4788 | 1.5622 | 4.1940 | 4.2716 | 4.3013 |
| (0, 0.125, 0.25) | 1.4182 | 1.5201 | 1.5619 | 4.1311 | 4.2264 | 4.2982 |
| (0.125, 0, 0.25) | 1.4423 | 1.5107 | 1.5604 | 4.1309 | 4.2315 | 4.2967 |
| (0, 0, 0.375) | 1.4380 | 1.5080 | 1.5603 | 4.1499 | 4.2188 | 4.3031 |
| (0.25, −0.25, 0) | 1.4045 | 1.5026 | 1.5597 | 4.1392 | 4.2756 | 4.3017 |
| (0.125, 0, −0.375) | 1.4231 | 1.5095 | 1.5595 | 4.1493 | 4.2367 | 4.3035 |
| (0.5, 0.25, 0) | 1.4109 | 1.4873 | 1.5594 | 4.2636 | 4.2701 | 4.2860 |
| (0.25, −0.25, 0.5) | 1.4540 | 1.4841 | 1.5583 | 4.2397 | 4.2540 | 4.3125 |
| (0, 0, 0.5) | 1.4451 | 1.5097 | 1.5538 | 4.1777 | 4.2061 | 4.3058 |
| (0.25, 0, 0.25) | 1.4460 | 1.4976 | 1.5514 | 4.1962 | 4.2339 | 4.2949 |
| (0.5, 0.5, 0.5) | 1.4618 | 1.4699 | 1.5509 | 4.2972 | 4.3023 | 4.3234 |
| (0.25, 0, 0.5) | 1.4255 | 1.4956 | 1.5478 | 4.2124 | 4.2436 | 4.3037 |
| (0.25, 0.25, 0.5) | 1.4230 | 1.4874 | 1.5462 | 4.2123 | 4.2770 | 4.3190 |
| (0.5, 0.5, 0.25) | 1.4120 | 1.4769 | 1.5455 | 4.2828 | 4.2945 | 4.3077 |
| (0.5, 0.5, 0) | 1.3865 | 1.4651 | 1.5367 | 4.2773 | 4.2880 | 4.2967 |
| (0.5, 0.25, 0.25) | 1.3703 | 1.4890 | 1.5321 | 4.2609 | 4.2783 | 4.2860 |
| (0.25, 0.5, 0.25) | 1.4169 | 1.4767 | 1.5271 | 4.2571 | 4.2746 | 4.2848 |
| (0.25, 0.25, 0.25) | 1.4212 | 1.4882 | 1.5121 | 4.2202 | 4.2668 | 4.3067 |

BoltzTraP2 returned 1.6149 eV for the valence band's top and 3.9802 eV for the conduction band's bottom. Their difference is a gap of 2.365 eV, against 2.361 eV in the run that relaxed the cell, which had rVV10 and other settings. A semilocal gap is too narrow, and a hybrid functional widens it by mixing in exact exchange. In separate runs in our DFT code, the dielectric-dependent hybrid of r²SCAN made this state's gap 1.448 eV wider than r²SCAN did, so for transport the two sides were moved that much further apart. That matters only for carriers that heat excites across it, and leaves the masses as they are.

A series can swing between its points, so 40 further k-points beside the edges were calculated and kept out of the fit:

| k | V1 calculated | V1 fitted | C1 calculated | C1 fitted |
| --- | --- | --- | --- | --- |
| (0.007, −0.018, −0.011) | 1.5714 | 1.5714 | 3.9814 | 3.9813 |
| (−0.039, −0.013, 0.028) | 1.5719 | 1.5719 | 3.9848 | 3.9848 |
| (−0.024, 0.048, −0.071) | 1.5715 | 1.5716 | 3.9934 | 3.9933 |
| (−0.102, 0.088, 0.057) | 1.5693 | 1.5692 | 4.0141 | 4.0140 |
| (0.007, −0.018, 0.239) | 1.5676 | 1.5675 | 4.0766 | 4.0768 |
| (−0.039, −0.013, 0.278) | 1.5666 | 1.5663 | 4.0939 | 4.0942 |
| (−0.024, 0.048, 0.179) | 1.5658 | 1.5658 | 4.0512 | 4.0511 |
| (−0.102, 0.088, 0.307) | 1.5608 | 1.5613 | 4.1330 | 4.1331 |
| (0.007, 0.232, −0.011) | 1.5815 | 1.5811 | 4.0958 | 4.0964 |
| (−0.039, 0.237, 0.028) | 1.5761 | 1.5767 | 4.0979 | 4.0982 |
| (−0.024, 0.298, −0.071) | 1.5835 | 1.5837 | 4.1302 | 4.1309 |
| (−0.102, 0.338, 0.057) | 1.5792 | 1.5824 | 4.1765 | 4.1741 |
| (0.007, 0.232, −0.261) | 1.5822 | 1.5825 | 4.1191 | 4.1184 |
| (−0.039, 0.237, −0.222) | 1.5796 | 1.5793 | 4.1092 | 4.1093 |
| (−0.024, 0.298, −0.321) | 1.5810 | 1.5812 | 4.1695 | 4.1693 |
| (−0.102, 0.338, −0.193) | 1.5720 | 1.5705 | 4.1640 | 4.1657 |
| (0.007, 0.482, −0.011) | 1.5936 | 1.5936 | 4.2304 | 4.2296 |
| (−0.039, 0.487, 0.028) | 1.5940 | 1.5941 | 4.2312 | 4.2308 |
| (−0.024, −0.452, −0.071) | 1.5895 | 1.5907 | 4.2282 | 4.2313 |
| (−0.102, −0.412, 0.057) | 1.6036 | 1.6028 | 4.2358 | 4.2306 |
| (0.007, 0.482, 0.239) | 1.5862 | 1.5860 | 4.2378 | 4.2389 |
| (−0.039, 0.487, 0.278) | 1.5921 | 1.5931 | 4.2408 | 4.2422 |
| (−0.024, −0.452, 0.179) | 1.5956 | 1.5966 | 4.2280 | 4.2247 |
| (−0.102, −0.412, 0.307) | 1.5970 | 1.5985 | 4.2187 | 4.2231 |
| (0.257, −0.018, −0.011) | 1.5745 | 1.5746 | 4.1108 | 4.1113 |
| (0.211, −0.013, 0.028) | 1.5737 | 1.5735 | 4.0843 | 4.0842 |
| (0.226, 0.048, −0.071) | 1.5818 | 1.5817 | 4.0951 | 4.0961 |
| (0.148, 0.088, 0.057) | 1.5762 | 1.5764 | 4.0917 | 4.0914 |
| (0.257, 0.232, −0.011) | 1.5983 | 1.5987 | 4.2342 | 4.2308 |
| (0.211, 0.237, 0.028) | 1.5910 | 1.5920 | 4.2211 | 4.2149 |
| (0.226, 0.298, −0.071) | 1.6102 | 1.6103 | 4.2392 | 4.2349 |
| (0.148, 0.338, 0.057) | 1.5848 | 1.5855 | 4.2255 | 4.2308 |
| (0.257, 0.232, −0.261) | 1.5974 | 1.5976 | 4.1904 | 4.1906 |
| (0.211, 0.237, −0.222) | 1.6001 | 1.6005 | 4.1708 | 4.1710 |
| (0.226, 0.298, −0.321) | 1.5928 | 1.5933 | 4.2032 | 4.2047 |
| (0.148, 0.338, −0.193) | 1.6079 | 1.6087 | 4.2020 | 4.2018 |
| (0.257, 0.482, −0.261) | 1.6028 | 1.6028 | 4.2687 | 4.2673 |
| (0.211, 0.487, −0.222) | 1.6071 | 1.6079 | 4.2601 | 4.2597 |
| (0.226, −0.452, −0.321) | 1.5931 | 1.5934 | 4.2610 | 4.2625 |
| (0.148, −0.412, −0.193) | 1.5963 | 1.5969 | 4.2367 | 4.2378 |

Over all the bands, weighted by how near each level is to its edge, the root mean square miss is 1.7 meV. The series overshoots the calculated edges by 13 meV at most.

#### Valleys and band edges

A valley is a minimum of a band's distance from the gap. Minima with a barrier of under 15 meV between them count as one valley, which is placed at a point of symmetry if it holds one, and its depth is that of its lowest point. These lie within 0.3 eV of their edge. Copies are those that symmetry makes, less any that are joined in that way, and more copies or bands hold more carriers at the same energy.

| Carriers | k | Depth (eV) | Copies | Bands |
| --- | --- | --- | --- | --- |
| holes | (0.222, 0.361, −0.167) | 0.000 | 2 | 1 |
| holes | (0, 0, 0) | 0.072 | 1 | 1 |
| holes | (0.5, 0.5, 0.5) | 0.153 | 1 | 1 |
| holes | (0.5, 0.5, 0.5) | 0.232 | 1 | 1 |
| holes | (0.5, 0, 0) | 0.293 | 1 | 1 |
| electrons | (0, 0, 0) | 0.000 | 1 | 1 |
| electrons | (0, 0, 0.5) | 0.226 | 1 | 1 |

The highest valence band is 0.09 eV wide among the calculated points, and the lowest conduction band 0.32 eV.

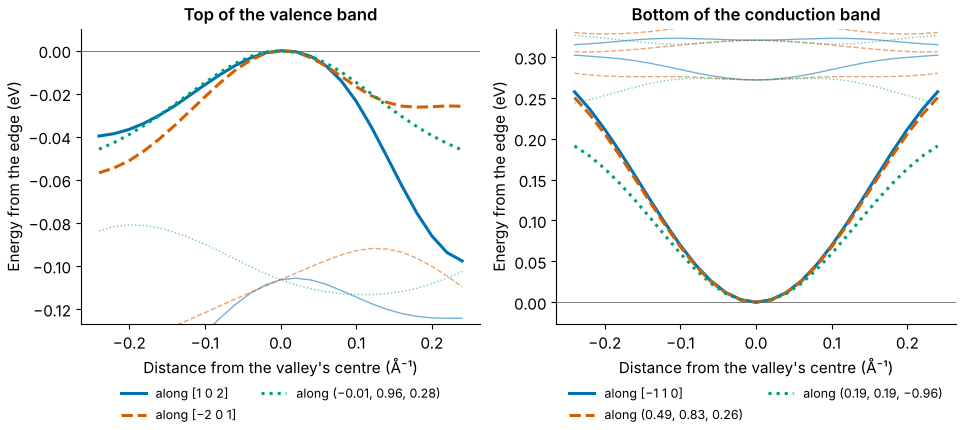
The interpolated bands of ordering F2-6 of LiInAgAuI6 (F2) near each edge, in r²SCAN, along the three principal axes of that side's conductivity. Thick lines are the band at the edge, and thin ones any of the next three that come into view. The two panels have their own scales.

The band at the holes' edge, in eV from that edge, through k = (0.222, 0.361, −0.167):

| Distance (Å⁻¹) | Along [1 0 2] | Along [−2 0 1] | Along (−0.01, 0.96, 0.28) |
| --- | --- | --- | --- |
| −0.24 | −0.0397 | −0.0568 | −0.0458 |
| −0.22 | −0.0386 | −0.0545 | −0.0427 |
| −0.20 | −0.0366 | −0.0511 | −0.0390 |
| −0.18 | −0.0337 | −0.0465 | −0.0347 |
| −0.16 | −0.0300 | −0.0410 | −0.0300 |
| −0.14 | −0.0257 | −0.0348 | −0.0250 |
| −0.12 | −0.0208 | −0.0282 | −0.0199 |
| −0.10 | −0.0159 | −0.0215 | −0.0149 |
| −0.08 | −0.0112 | −0.0150 | −0.0101 |
| −0.06 | −0.0070 | −0.0092 | −0.0060 |
| −0.04 | −0.0035 | −0.0045 | −0.0027 |
| −0.02 | −0.0011 | −0.0013 | −0.0007 |
| 0.00 | −0.0001 | −0.0001 | −0.0001 |
| 0.02 | −0.0005 | −0.0007 | −0.0007 |
| 0.04 | −0.0027 | −0.0033 | −0.0027 |
| 0.06 | −0.0071 | −0.0072 | −0.0058 |
| 0.08 | −0.0140 | −0.0119 | −0.0099 |
| 0.10 | −0.0236 | −0.0168 | −0.0148 |
| 0.12 | −0.0355 | −0.0210 | −0.0201 |
| 0.14 | −0.0489 | −0.0240 | −0.0255 |
| 0.16 | −0.0626 | −0.0258 | −0.0306 |
| 0.18 | −0.0754 | −0.0263 | −0.0353 |
| 0.20 | −0.0861 | −0.0261 | −0.0395 |
| 0.22 | −0.0938 | −0.0257 | −0.0431 |
| 0.24 | −0.0977 | −0.0259 | −0.0462 |

Its rise is its mean move away from the gap at ±0.04 Å⁻¹, and a parabola has m/mₑ = 3.81 eV Å² × k² over that rise. These masses are the fitted series' at this one point, and the next section's average over all the warm carriers.

| Along | Rise (meV) | Mass (mₑ) |
| --- | --- | --- |
| [1 0 2] | 3.00 | 2.0 |
| [−2 0 1] | 3.80 | 1.6 |
| (−0.01, 0.96, 0.28) | 2.60 | 2.3 |

The band at the electrons' edge, in eV from that edge, through k = (0, 0, 0):

| Distance (Å⁻¹) | Along [−1 1 0] | Along (0.49, 0.83, 0.26) | Along (0.19, 0.19, −0.96) |
| --- | --- | --- | --- |
| −0.24 | 0.2575 | 0.2504 | 0.1912 |
| −0.22 | 0.2364 | 0.2299 | 0.1789 |
| −0.20 | 0.2116 | 0.2059 | 0.1634 |
| −0.18 | 0.1841 | 0.1793 | 0.1452 |
| −0.16 | 0.1549 | 0.1510 | 0.1249 |
| −0.14 | 0.1253 | 0.1223 | 0.1033 |
| −0.12 | 0.0965 | 0.0941 | 0.0812 |
| −0.10 | 0.0696 | 0.0678 | 0.0596 |
| −0.08 | 0.0459 | 0.0446 | 0.0399 |
| −0.06 | 0.0263 | 0.0255 | 0.0232 |
| −0.04 | 0.0119 | 0.0115 | 0.0105 |
| −0.02 | 0.0030 | 0.0029 | 0.0027 |
| 0.00 | 0.0000 | 0.0000 | 0.0000 |
| 0.02 | 0.0030 | 0.0029 | 0.0027 |
| 0.04 | 0.0119 | 0.0115 | 0.0105 |
| 0.06 | 0.0263 | 0.0255 | 0.0232 |
| 0.08 | 0.0459 | 0.0446 | 0.0399 |
| 0.10 | 0.0696 | 0.0678 | 0.0596 |
| 0.12 | 0.0965 | 0.0941 | 0.0812 |
| 0.14 | 0.1253 | 0.1223 | 0.1033 |
| 0.16 | 0.1549 | 0.1510 | 0.1249 |
| 0.18 | 0.1841 | 0.1793 | 0.1452 |
| 0.20 | 0.2116 | 0.2059 | 0.1634 |
| 0.22 | 0.2364 | 0.2299 | 0.1789 |
| 0.24 | 0.2575 | 0.2504 | 0.1912 |

Its rises and masses are found in the same way.

| Along | Rise (meV) | Mass (mₑ) |
| --- | --- | --- |
| [−1 1 0] | 11.90 | 0.51 |
| (0.49, 0.83, 0.26) | 11.50 | 0.53 |
| (0.19, 0.19, −0.96) | 10.50 | 0.58 |

#### Effective masses

The mass that counts for conduction averages over every valley and band that the carriers occupy. With one time τ between collisions, σ = ne²τ/m, so the calculated σ/τ and n give the tensor 1/m without any knowledge of τ.

For holes at 300 K, BoltzTraP2 returned these densities and conductivities, with σ/τ in 10¹⁶ S/(m s):

| Fermi level into the band (eV) | Holes per cm³ | xx | xy | xz | yy | yz | zz |
| --- | --- | --- | --- | --- | --- | --- | --- |
| −0.260 | 1.18×10¹⁶ | 0.0053 | 0.0000 | 0.0002 | 0.0034 | −0.0007 | 0.0056 |
| −0.240 | 2.57×10¹⁶ | 0.0115 | 0.0000 | 0.0004 | 0.0074 | −0.0015 | 0.0120 |
| −0.220 | 5.57×10¹⁶ | 0.0248 | −0.0001 | 0.0008 | 0.0161 | −0.0032 | 0.0261 |
| −0.200 | 1.21×10¹⁷ | 0.0538 | −0.0002 | 0.0017 | 0.0350 | −0.0068 | 0.0566 |
| −0.180 | 2.62×10¹⁷ | 0.1167 | −0.0004 | 0.0037 | 0.0758 | −0.0148 | 0.1227 |
| −0.160 | 5.67×10¹⁷ | 0.2527 | −0.0010 | 0.0080 | 0.1643 | −0.0321 | 0.2658 |
| −0.140 | 1.23×10¹⁸ | 0.5472 | −0.0022 | 0.0174 | 0.3556 | −0.0695 | 0.5754 |
| −0.120 | 2.66×10¹⁸ | 1.1829 | −0.0050 | 0.0378 | 0.7685 | −0.1503 | 1.2438 |
| −0.100 | 5.74×10¹⁸ | 2.5495 | −0.0123 | 0.0820 | 1.6552 | −0.3243 | 2.6803 |
| −0.080 | 1.24×10¹⁹ | 5.4586 | −0.0336 | 0.1780 | 3.5387 | −0.6957 | 5.7370 |
| −0.060 | 2.64×10¹⁹ | 11.5273 | −0.1030 | 0.3867 | 7.4498 | −1.4749 | 12.1080 |
| −0.040 | 5.55×10¹⁹ | 23.6762 | −0.3465 | 0.8388 | 15.2053 | −3.0521 | 24.8403 |

Between those rows, the 1.0×10¹⁷ holes per cm³ of a net doping of 10¹⁷ have this σ/τ, in the same unit:

```
    0.044608    -0.000166     0.001417
   -0.000166     0.028998    -0.005665
    0.001417    -0.005665     0.046909
```

Dividing by ne²/mₑ = 0.2818, also in that unit, gives 1/m in 1/mₑ:

```
    0.15830    -0.00059     0.00503
   -0.00059     0.10290    -0.02010
    0.00503    -0.02010     0.16646
```

Its principal masses are 5.8 along [1 0 2], 6.4 along [2 0 −1] and 10 along (−0.01, 0.96, 0.28). The conductivity mass of grains side by side is their harmonic mean, 7.01 mₑ. The Fermi level lies 0.205 eV from the edge, inside the gap, where one parabolic band of free electrons would hold 9.08×10¹⁵ per cm³. The density-of-states mass is therefore (1.00×10¹⁷/9.08×10¹⁵)^(2/3) = 4.95 mₑ.

With four different tenths of the k-points left out of the fit, though never the two at the edges, the conductivity mass is 8.031, 7.085, 7.152 and 7.030. Its largest change, 1.0 mₑ, is taken as the error from the sampling.

For electrons at 300 K, BoltzTraP2 returned these densities and conductivities, with σ/τ in 10¹⁶ S/(m s):

| Fermi level into the band (eV) | Electrons per cm³ | xx | xy | xz | yy | yz | zz |
| --- | --- | --- | --- | --- | --- | --- | --- |
| −0.180 | 1.10×10¹⁶ | 0.0494 | −0.0016 | 0.0015 | 0.0479 | 0.0013 | 0.0405 |
| −0.160 | 2.38×10¹⁶ | 0.1070 | −0.0035 | 0.0033 | 0.1039 | 0.0028 | 0.0877 |
| −0.140 | 5.16×10¹⁶ | 0.2317 | −0.0076 | 0.0072 | 0.2250 | 0.0061 | 0.1898 |
| −0.120 | 1.12×10¹⁷ | 0.5013 | −0.0165 | 0.0155 | 0.4868 | 0.0132 | 0.4107 |
| −0.100 | 2.41×10¹⁷ | 1.0824 | −0.0358 | 0.0335 | 1.0510 | 0.0286 | 0.8865 |
| −0.080 | 5.19×10¹⁷ | 2.3262 | −0.0771 | 0.0720 | 2.2585 | 0.0616 | 1.9041 |
| −0.060 | 1.11×10¹⁸ | 4.9521 | −0.1650 | 0.1534 | 4.8071 | 0.1319 | 4.0487 |
| −0.040 | 2.32×10¹⁸ | 10.3441 | −0.3484 | 0.3214 | 10.0373 | 0.2783 | 8.4361 |
| −0.020 | 4.72×10¹⁸ | 20.8627 | −0.7176 | 0.6514 | 20.2283 | 0.5725 | 16.9317 |
| 0.000 | 9.14×10¹⁸ | 39.7550 | −1.4181 | 1.2527 | 38.4871 | 1.1282 | 31.9740 |
| +0.020 | 1.65×10¹⁹ | 70.1507 | −2.6458 | 2.2421 | 67.7221 | 2.0939 | 55.5686 |
| +0.040 | 2.78×10¹⁹ | 113.6530 | −4.6250 | 3.7004 | 109.1950 | 3.6222 | 87.9682 |
| +0.060 | 4.36×10¹⁹ | 169.9420 | −7.5966 | 5.6387 | 162.0640 | 5.8318 | 127.3440 |
| +0.080 | 6.50×10¹⁹ | 237.5080 | −11.8229 | 7.9964 | 224.1000 | 8.7732 | 170.4970 |
| +0.100 | 9.31×10¹⁹ | 314.4260 | −17.6006 | 10.6642 | 292.4820 | 12.4131 | 213.5710 |

Between those rows, the 1.0×10¹⁷ electrons per cm³ of a net doping of 10¹⁷ have this σ/τ, in the same unit:

```
    0.4487    -0.0148     0.0139
   -0.0148     0.4357     0.0118
    0.0139     0.0118     0.3676
```

Dividing by ne²/mₑ = 0.2818, also in that unit, gives 1/m in 1/mₑ:

```
    1.592    -0.053     0.049
   -0.053     1.546     0.042
    0.049     0.042     1.305
```

Its principal masses are 0.61 along [1 −1 0], 0.65 along (0.49, 0.83, 0.26) and 0.78 along (−0.19, −0.19, 0.96). The conductivity mass of grains side by side is their harmonic mean, 0.675 mₑ. The Fermi level lies 0.123 eV from the edge, inside the gap, where one parabolic band of free electrons would hold 2.16×10¹⁷ per cm³. The density-of-states mass is therefore (1.00×10¹⁷/2.16×10¹⁷)^(2/3) = 0.599 mₑ.

With four different tenths of the k-points left out of the fit, though never the two at the edges, the conductivity mass is 0.6734, 0.6752, 0.6724 and 0.6723. Its largest change, 0.0029 mₑ, is taken as the error from the sampling. BoltzTraP2's four fits and sums, for both carriers, took 11 s on 4 CPUs (Intel Xeon @ 2.80GHz).

Hotter carriers reach further from the edge, where a band is no longer a parabola and other valleys begin:

| Carriers | T (K) | Lightest | Middle | Heaviest | Conductivity mass | Density-of-states mass |
| --- | --- | --- | --- | --- | --- | --- |
| holes | 300 | 5.75 | 6.38 | 10.3 | 7.01 | 4.95 |
| holes | 600 | 11.1 | 12.8 | 21.5 | 14.0 | 4.77 |
| holes | 900 | 17.4 | 19.9 | over 30 | 21.8 | 4.49 |
| electrons | 300 | 0.614 | 0.654 | 0.777 | 0.675 | 0.599 |
| electrons | 600 | 1.11 | 1.26 | 1.69 | 1.32 | 0.850 |
| electrons | 900 | 2.32 | 2.77 | 4.04 | 2.88 | 1.24 |

#### The undoped crystal

A band holds carriers as N = 2(m kT/2πħ²)^(3/2) levels at its edge would, with m the density-of-states mass above. Heat then excites nᵢ = √(N_c N_v) exp(−E_g/2kT) of each kind. The gap is 2.365 + 1.448 = 3.813 eV, with the correction from the dielectric-dependent hybrid of r²SCAN, and is kept at its value for atoms at rest. Hybrids differ in how much exact exchange they mix in, and so in the gap. In the calculation of this polymorph's optics, HSE06 widens it by 2.992 − 2.349 = 0.643 eV. That would multiply nᵢ at 300 K by exp((1.448 − 0.643) eV/2kT), which is about 5.8×10⁶, and shows how uncertain nᵢ is.

| T (K) | N_c (per cm³) | N_v (per cm³) | E_g/2kT | nᵢ (per cm³) | Fermi level above the valence top (eV) |
| --- | --- | --- | --- | --- | --- |
| 300 | 1.16×10¹⁹ | 2.76×10²⁰ | 73.75 | 5.29×10⁻¹³ | 1.948 |
| 600 | 5.57×10¹⁹ | 7.40×10²⁰ | 36.88 | 19600 | 1.974 |
| 900 | 1.79×10²⁰ | 1.24×10²¹ | 24.58 | 9.93×10⁹ | 1.982 |

#### The Hall effect

With one kind of carrier alone, a Hall measurement gives n/r in place of the carriers' density n. With one time between collisions, the factor r is 1 for a single parabolic band, and departs from it where bands are warped or where light and heavy carriers conduct together. The sums were taken on a mesh of 45×45×45. For each carrier, S is the sum of v²(−∂f/∂E) along an axis, in 1/mₑ, and A is that of the slopes times the band's curvature in the plane of two axes, in 1/mₑ². For a field along axis 3, r₃ = A₁₂/(S₁S₂), and likewise for the others. None is given where the carriers would have to move along an axis with a mass over 3, since they would hop. A time that changes with energy would raise r. The fit and these sums took 7 s on 16 CPUs (Intel Xeon @ 2.80GHz).

For electrons, axes 1, 2 and 3 lie along [−1 1 0], (0.49, 0.83, 0.26) and (0.19, 0.19, −0.96).

| T (K) | Per cm³ | S₁ | S₂ | S₃ | A₂₃ | A₁₃ | A₁₂ | r₁ | r₂ | r₃ |
| --- | --- | --- | --- | --- | --- | --- | --- | --- | --- | --- |
| 300 | 10¹⁷ | 1.627 | 1.529 | 1.287 | 2.060 | 2.182 | 2.566 | 1.05 | 1.04 | 1.03 |
| 300 | 10¹⁹ | 1.575 | 1.471 | 1.218 | 1.889 | 2.012 | 2.402 | 1.05 | 1.05 | 1.04 |
| 300 | 10²⁰ | 1.213 | 1.066 | 0.7767 | 0.9505 | 1.063 | 1.420 | 1.15 | 1.13 | 1.10 |
| 600 | 10¹⁷ | 0.8965 | 0.7907 | 0.5927 | 0.8063 | 0.8791 | 1.118 | 1.72 | 1.66 | 1.58 |
| 600 | 10¹⁹ | 0.8702 | 0.7641 | 0.5678 | 0.7618 | 0.8328 | 1.066 | 1.76 | 1.69 | 1.60 |
| 600 | 10²⁰ | 0.6896 | 0.5851 | 0.4064 | 0.4908 | 0.5475 | 0.7383 | 2.07 | 1.95 | 1.83 |
| 900 | 10¹⁷ | 0.4298 | 0.3615 | 0.2490 | 0.3028 | 0.3360 | 0.4498 | 3.37 | 3.14 | 2.90 |
| 900 | 10¹⁹ | 0.4229 | 0.3550 | 0.2436 | 0.2944 | 0.3270 | 0.4390 | 3.41 | 3.18 | 2.93 |
| 900 | 10²⁰ | 0.3697 | 0.3052 | 0.2027 | 0.2327 | 0.2608 | 0.3588 | 3.77 | 3.49 | 3.18 |

### The polymorph's means

Each ordering counts by the share that it stands for at 300 K, among those that have the value.

| Ordering | Share | Holes' mass | Electrons' mass |
| --- | --- | --- | --- |
| F2-1 | 0.132 | 5.32 | 0.649 |
| F2-6 | 0.868 | 7.01 | 0.675 |
| Mean | 1.000 | 6.79 | 0.672 |

#### Limits

A mass's error bar is its largest change when a tenth of the k-points is left out of the fit. That covers the sampling alone, and not the functional or the model. Two of the holes' bands meet within 0.1 eV of the edge. The series rounds such a crossing, which can move the mass by more than its error bar. Spin–orbit coupling is left out of F2-1 and F2-6, though heavy elements make up much of a band edge in the run that relaxed the cell, so that side's mass is uncertain. No Boltzmann mobility of F2-1 is given for holes. The holes' conductivity mass is over 3 electron masses, so they would go only about an atomic spacing between collisions, and band transport doesn't describe them. No Boltzmann mobility of F2-1 is given for electrons. It would need the static permittivity and the elastic constants of this cell from DFT. Whether the crystal can be doped is a question for its defects.

## Thermoelectric transport

The bands are VASP's, in r²SCAN, with a Hubbard U where the polymorph has one.

### Thermoelectric transport in LiInAgAuI6 (F2)

The values are means over the orderings F2-1 (13%) and F2-6 (87%), by the shares that they stand for at 300 K. Each is treated as a perfect crystal, so the scattering by disorder among them is left out. The bands, and any rates of scattering, are those of the calculation of the carriers.

### Ordering F2-1

#### From the bands alone

The Seebeck coefficient S is the mean entropy that a carrier takes with it, over its charge. It depends on how the time between collisions changes with energy, and not on its size, so with few carriers, all of one kind, the bands nearly settle it. Rigid bands are filled to each doping. Two simple models show how much it hangs on the scattering: one time for all carriers, and a rate in proportion to the density of states, as sound waves give. σ/τ is the conductivity for each second of that one time. A mean S is tr(σS)/tr σ, in which each direction counts by its conductivity, so off-diagonal terms can put it outside the three entries shown. The second model's rate can turn the sign of S, which is that model's doing and no prediction. Where heat excites about as many carriers as the doping gives, electrons and holes cancel in S, which then hangs on the gap and on the ratio of their times.

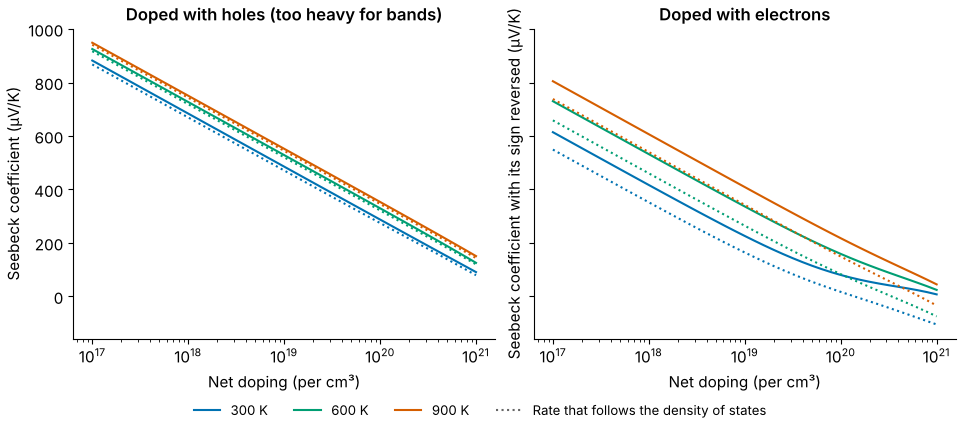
The Seebeck coefficient of ordering F2-1 of LiInAgAuI6 (F2) from its bands alone, for grains side by side. Solid lines give every carrier the same time between collisions, and dotted ones a rate of scattering in proportion to the density of states. Where the carriers are too heavy for bands, the values are only formal.

With holes, which are too heavy for band transport, so that these are formal values, BoltzTraP2's sums give the following, with S in μV/K:

| T (K) | Net doping per cm³ | Fermi level into the band (eV) | S xx | S yy | S zz | Mean S | Mean S in the second model | σ/τ (S/(m s)) |
| --- | --- | --- | --- | --- | --- | --- | --- | --- |
| 300 | 10¹⁷ | −0.214 | +866 | +894 | +869 | +882 | +868 | 5.30×10¹⁴ |
| 300 | 3×10¹⁷ | −0.186 | +771 | +800 | +774 | +788 | +773 | 1.59×10¹⁵ |
| 300 | 10¹⁸ | −0.155 | +668 | +696 | +671 | +684 | +669 | 5.30×10¹⁵ |
| 300 | 3×10¹⁸ | −0.126 | +573 | +601 | +576 | +589 | +575 | 1.59×10¹⁶ |
| 300 | 10¹⁹ | −0.095 | +469 | +497 | +472 | +485 | +471 | 5.29×10¹⁶ |
| 300 | 3×10¹⁹ | −0.066 | +375 | +402 | +378 | +391 | +377 | 1.58×10¹⁷ |
| 300 | 10²⁰ | −0.033 | +272 | +297 | +274 | +287 | +275 | 5.20×10¹⁷ |
| 300 | 3×10²⁰ | +0.001 | +178 | +198 | +180 | +194 | +182 | 1.51×10¹⁸ |
| 300 | 10²¹ | +0.055 | +79 | +76 | +85 | +91 | +79 | 4.52×10¹⁸ |
| 600 | 10¹⁷ | −0.471 | +921 | +918 | +921 | +925 | +917 | 4.11×10¹⁴ |
| 600 | 3×10¹⁷ | −0.414 | +826 | +823 | +827 | +831 | +823 | 1.23×10¹⁵ |
| 600 | 10¹⁸ | −0.352 | +723 | +719 | +723 | +727 | +719 | 4.11×10¹⁵ |
| 600 | 3×10¹⁸ | −0.295 | +628 | +625 | +628 | +632 | +624 | 1.23×10¹⁶ |
| 600 | 10¹⁹ | −0.232 | +524 | +521 | +525 | +529 | +520 | 4.10×10¹⁶ |
| 600 | 3×10¹⁹ | −0.175 | +430 | +426 | +430 | +434 | +426 | 1.23×10¹⁷ |
| 600 | 10²⁰ | −0.111 | +326 | +321 | +326 | +330 | +322 | 4.05×10¹⁷ |
| 600 | 3×10²⁰ | −0.049 | +232 | +224 | +231 | +234 | +226 | 1.18×10¹⁸ |
| 600 | 10²¹ | +0.033 | +131 | +111 | +128 | +126 | +120 | 3.50×10¹⁸ |
| 900 | 10¹⁷ | −0.742 | +961 | +946 | +948 | +949 | +941 | 3.21×10¹⁴ |
| 900 | 3×10¹⁷ | −0.657 | +866 | +851 | +853 | +854 | +847 | 9.64×10¹⁴ |
| 900 | 10¹⁸ | −0.563 | +763 | +748 | +750 | +751 | +743 | 3.21×10¹⁵ |
| 900 | 3×10¹⁸ | −0.478 | +668 | +653 | +655 | +656 | +648 | 9.63×10¹⁵ |
| 900 | 10¹⁹ | −0.385 | +565 | +549 | +551 | +552 | +545 | 3.21×10¹⁶ |
| 900 | 3×10¹⁹ | −0.299 | +470 | +454 | +457 | +457 | +450 | 9.60×10¹⁶ |
| 900 | 10²⁰ | −0.204 | +367 | +350 | +353 | +353 | +346 | 3.17×10¹⁷ |
| 900 | 3×10²⁰ | −0.114 | +273 | +255 | +257 | +258 | +250 | 9.22×10¹⁷ |
| 900 | 10²¹ | −0.002 | +173 | +151 | +152 | +151 | +143 | 2.75×10¹⁸ |

With four different tenths of the k-points left out of the fit, the mean S at 300 K and 10¹⁹ holes per cm³ is +484.0, +487.3, +481.1 and +485.4.

With electrons, BoltzTraP2's sums give the following, with S in μV/K:

| T (K) | Net doping per cm³ | Fermi level into the band (eV) | S xx | S yy | S zz | Mean S | Mean S in the second model | σ/τ (S/(m s)) |
| --- | --- | --- | --- | --- | --- | --- | --- | --- |
| 300 | 10¹⁷ | −0.121 | −617 | −619 | −605 | −614 | −549 | 4.34×10¹⁵ |
| 300 | 3×10¹⁷ | −0.093 | −523 | −525 | −510 | −520 | −455 | 1.30×10¹⁶ |
| 300 | 10¹⁸ | −0.061 | −420 | −422 | −407 | −417 | −352 | 4.32×10¹⁶ |
| 300 | 3×10¹⁸ | −0.031 | −327 | −329 | −314 | −324 | −260 | 1.29×10¹⁷ |
| 300 | 10¹⁹ | +0.005 | −229 | −232 | −215 | −226 | −164 | 4.17×10¹⁷ |
| 300 | 3×10¹⁹ | +0.046 | −150 | −153 | −133 | −146 | −87 | 1.16×10¹⁸ |
| 300 | 10²⁰ | +0.109 | −85 | −89 | −60 | −80 | −17 | 3.04×10¹⁸ |
| 300 | 3×10²⁰ | +0.179 | −44 | −55 | −15 | −43 | +40 | 5.51×10¹⁸ |
| 300 | 10²¹ | +0.248 | +4 | −14 | −4 | −8 | +105 | 7.39×10¹⁸ |
| 600 | 10¹⁷ | −0.323 | −734 | −741 | −710 | −730 | −658 | 2.38×10¹⁵ |
| 600 | 3×10¹⁷ | −0.266 | −639 | −646 | −615 | −636 | −564 | 7.12×10¹⁵ |
| 600 | 10¹⁸ | −0.203 | −535 | −543 | −512 | −532 | −460 | 2.37×10¹⁶ |
| 600 | 3×10¹⁸ | −0.146 | −441 | −449 | −418 | −438 | −366 | 7.06×10¹⁶ |
| 600 | 10¹⁹ | −0.083 | −340 | −347 | −316 | −336 | −264 | 2.30×10¹⁷ |
| 600 | 3×10¹⁹ | −0.022 | −250 | −258 | −226 | −247 | −174 | 6.47×10¹⁷ |
| 600 | 10²⁰ | +0.050 | −161 | −170 | −136 | −159 | −83 | 1.78×10¹⁸ |
| 600 | 3×10²⁰ | +0.124 | −92 | −103 | −68 | −92 | −8 | 3.59×10¹⁸ |
| 600 | 10²¹ | +0.213 | −19 | −32 | −9 | −24 | +75 | 5.56×10¹⁸ |
| 900 | 10¹⁷ | −0.575 | −806 | −814 | −786 | −805 | −738 | 1.14×10¹⁵ |
| 900 | 3×10¹⁷ | −0.490 | −711 | −720 | −691 | −710 | −644 | 3.41×10¹⁵ |
| 900 | 10¹⁸ | −0.397 | −608 | −616 | −588 | −607 | −540 | 1.14×10¹⁶ |
| 900 | 3×10¹⁸ | −0.311 | −513 | −522 | −493 | −512 | −445 | 3.40×10¹⁶ |
| 900 | 10¹⁹ | −0.218 | −410 | −419 | −390 | −409 | −342 | 1.12×10¹⁷ |
| 900 | 3×10¹⁹ | −0.131 | −317 | −326 | −297 | −316 | −249 | 3.24×10¹⁷ |
| 900 | 10²⁰ | −0.034 | −218 | −227 | −199 | −218 | −149 | 9.69×10¹⁷ |
| 900 | 3×10²⁰ | +0.061 | −133 | −143 | −115 | −134 | −62 | 2.26×10¹⁸ |
| 900 | 10²¹ | +0.177 | −42 | −52 | −31 | −45 | +34 | 4.14×10¹⁸ |

With four different tenths of the k-points left out of the fit, the mean S at 300 K and 10¹⁹ electrons per cm³ is −226.6, −226.3, −225.9 and −224.0.

### Ordering F2-6

#### From the bands alone

The Seebeck coefficient S is the mean entropy that a carrier takes with it, over its charge. It depends on how the time between collisions changes with energy, and not on its size, so with few carriers, all of one kind, the bands nearly settle it. Rigid bands are filled to each doping. Two simple models show how much it hangs on the scattering: one time for all carriers, and a rate in proportion to the density of states, as sound waves give. σ/τ is the conductivity for each second of that one time. A mean S is tr(σS)/tr σ, in which each direction counts by its conductivity, so off-diagonal terms can put it outside the three entries shown. The second model's rate can turn the sign of S, which is that model's doing and no prediction. Where heat excites about as many carriers as the doping gives, electrons and holes cancel in S, which then hangs on the gap and on the ratio of their times.

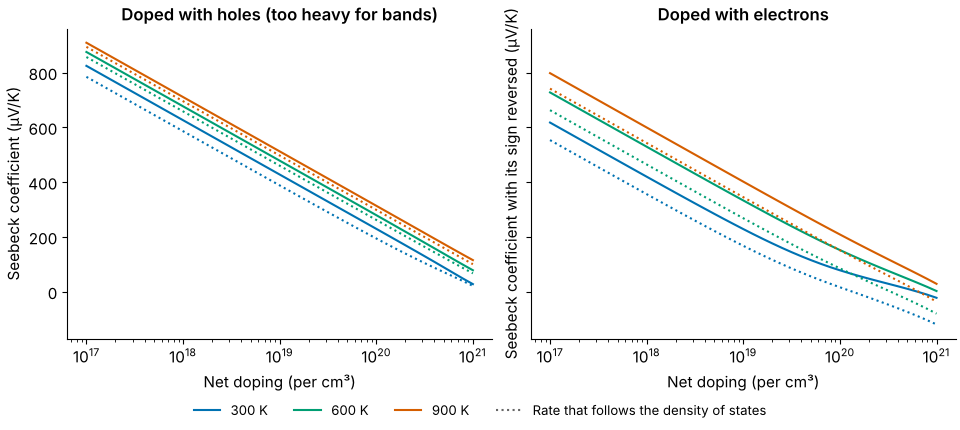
The Seebeck coefficient of ordering F2-6 of LiInAgAuI6 (F2) from its bands alone, for grains side by side. Solid lines give every carrier the same time between collisions, and dotted ones a rate of scattering in proportion to the density of states. Where the carriers are too heavy for bands, the values are only formal.

With holes, which are too heavy for band transport, so that these are formal values, BoltzTraP2's sums give the following, with S in μV/K:

| T (K) | Net doping per cm³ | Fermi level into the band (eV) | S xx | S yy | S zz | Mean S | Mean S in the second model | σ/τ (S/(m s)) |
| --- | --- | --- | --- | --- | --- | --- | --- | --- |
| 300 | 10¹⁷ | −0.205 | +826 | +817 | +826 | +824 | +784 | 4.02×10¹⁴ |
| 300 | 3×10¹⁷ | −0.176 | +731 | +722 | +732 | +730 | +690 | 1.20×10¹⁵ |
| 300 | 10¹⁸ | −0.145 | +628 | +619 | +628 | +626 | +586 | 4.01×10¹⁵ |
| 300 | 3×10¹⁸ | −0.117 | +533 | +524 | +533 | +531 | +491 | 1.20×10¹⁶ |
| 300 | 10¹⁹ | −0.086 | +429 | +420 | +430 | +428 | +388 | 3.98×10¹⁶ |
| 300 | 3×10¹⁹ | −0.057 | +334 | +326 | +335 | +333 | +294 | 1.17×10¹⁷ |
| 300 | 10²⁰ | −0.024 | +230 | +222 | +231 | +229 | +194 | 3.68×10¹⁷ |
| 300 | 3×10²⁰ | +0.010 | +132 | +128 | +137 | +134 | +108 | 9.39×10¹⁷ |
| 300 | 10²¹ | +0.063 | +15 | +33 | +31 | +27 | +21 | 1.79×10¹⁸ |
| 600 | 10¹⁷ | −0.461 | +870 | +874 | +879 | +875 | +857 | 2.02×10¹⁴ |
| 600 | 3×10¹⁷ | −0.404 | +776 | +780 | +784 | +780 | +762 | 6.05×10¹⁴ |
| 600 | 10¹⁸ | −0.342 | +672 | +676 | +681 | +677 | +658 | 2.02×10¹⁵ |
| 600 | 3×10¹⁸ | −0.285 | +577 | +581 | +586 | +582 | +564 | 6.04×10¹⁵ |
| 600 | 10¹⁹ | −0.222 | +474 | +478 | +482 | +478 | +460 | 2.01×10¹⁶ |
| 600 | 3×10¹⁹ | −0.165 | +379 | +383 | +388 | +383 | +365 | 5.96×10¹⁶ |
| 600 | 10²⁰ | −0.101 | +274 | +279 | +283 | +279 | +262 | 1.92×10¹⁷ |
| 600 | 3×10²⁰ | −0.039 | +177 | +184 | +188 | +183 | +168 | 5.21×10¹⁷ |
| 600 | 10²¹ | +0.044 | +69 | +82 | +84 | +78 | +67 | 1.23×10¹⁸ |
| 900 | 10¹⁷ | −0.731 | +904 | +912 | +912 | +909 | +894 | 1.29×10¹⁴ |
| 900 | 3×10¹⁷ | −0.646 | +809 | +817 | +818 | +814 | +799 | 3.87×10¹⁴ |
| 900 | 10¹⁸ | −0.553 | +706 | +713 | +714 | +711 | +695 | 1.29×10¹⁵ |
| 900 | 3×10¹⁸ | −0.467 | +611 | +619 | +619 | +616 | +601 | 3.87×10¹⁵ |
| 900 | 10¹⁹ | −0.374 | +507 | +515 | +515 | +512 | +497 | 1.29×10¹⁶ |
| 900 | 3×10¹⁹ | −0.288 | +412 | +420 | +421 | +417 | +402 | 3.83×10¹⁶ |
| 900 | 10²⁰ | −0.193 | +308 | +317 | +317 | +314 | +299 | 1.25×10¹⁷ |
| 900 | 3×10²⁰ | −0.102 | +213 | +222 | +222 | +218 | +204 | 3.48×10¹⁷ |
| 900 | 10²¹ | +0.010 | +109 | +121 | +118 | +115 | +100 | 9.09×10¹⁷ |

With four different tenths of the k-points left out of the fit, the mean S at 300 K and 10¹⁹ holes per cm³ is +437.5, +428.4, +425.4 and +427.2.

With electrons, BoltzTraP2's sums give the following, with S in μV/K:

| T (K) | Net doping per cm³ | Fermi level into the band (eV) | S xx | S yy | S zz | Mean S | Mean S in the second model | σ/τ (S/(m s)) |
| --- | --- | --- | --- | --- | --- | --- | --- | --- |
| 300 | 10¹⁷ | −0.123 | −622 | −619 | −609 | −617 | −553 | 4.17×10¹⁵ |
| 300 | 3×10¹⁷ | −0.094 | −528 | −525 | −514 | −523 | −459 | 1.25×10¹⁶ |
| 300 | 10¹⁸ | −0.063 | −425 | −422 | −411 | −420 | −356 | 4.16×10¹⁶ |
| 300 | 3×10¹⁸ | −0.033 | −332 | −329 | −318 | −327 | −264 | 1.24×10¹⁷ |
| 300 | 10¹⁹ | +0.003 | −234 | −230 | −219 | −228 | −167 | 4.00×10¹⁷ |
| 300 | 3×10¹⁹ | +0.043 | −154 | −150 | −136 | −148 | −88 | 1.11×10¹⁸ |
| 300 | 10²⁰ | +0.104 | −88 | −80 | −60 | −78 | −16 | 2.87×10¹⁸ |
| 300 | 3×10²⁰ | +0.172 | −44 | −32 | +2 | −31 | +44 | 4.89×10¹⁸ |
| 300 | 10²¹ | +0.241 | +14 | +28 | +42 | +23 | +120 | 5.29×10¹⁸ |
| 600 | 10¹⁷ | −0.327 | −737 | −729 | −710 | −727 | −663 | 2.14×10¹⁵ |
| 600 | 3×10¹⁷ | −0.270 | −643 | −634 | −615 | −633 | −568 | 6.42×10¹⁵ |
| 600 | 10¹⁸ | −0.208 | −539 | −531 | −511 | −529 | −464 | 2.13×10¹⁶ |
| 600 | 3×10¹⁸ | −0.150 | −445 | −437 | −417 | −435 | −370 | 6.36×10¹⁶ |
| 600 | 10¹⁹ | −0.087 | −343 | −335 | −315 | −333 | −268 | 2.07×10¹⁷ |
| 600 | 3×10¹⁹ | −0.027 | −253 | −244 | −224 | −243 | −178 | 5.80×10¹⁷ |
| 600 | 10²⁰ | +0.045 | −163 | −153 | −131 | −152 | −85 | 1.58×10¹⁸ |
| 600 | 3×10²⁰ | +0.118 | −91 | −79 | −54 | −79 | −7 | 3.08×10¹⁸ |
| 600 | 10²¹ | +0.206 | −11 | −1 | +21 | −2 | +80 | 4.21×10¹⁸ |
| 900 | 10¹⁷ | −0.581 | −807 | −799 | −780 | −798 | −741 | 9.77×10¹⁴ |
| 900 | 3×10¹⁷ | −0.496 | −712 | −704 | −686 | −703 | −647 | 2.93×10¹⁵ |
| 900 | 10¹⁸ | −0.402 | −609 | −600 | −582 | −599 | −543 | 9.75×10¹⁵ |
| 900 | 3×10¹⁸ | −0.317 | −514 | −506 | −487 | −505 | −448 | 2.92×10¹⁶ |
| 900 | 10¹⁹ | −0.223 | −411 | −402 | −384 | −402 | −345 | 9.59×10¹⁶ |
| 900 | 3×10¹⁹ | −0.137 | −317 | −309 | −291 | −308 | −251 | 2.78×10¹⁷ |
| 900 | 10²⁰ | −0.040 | −218 | −209 | −191 | −209 | −151 | 8.24×10¹⁷ |
| 900 | 3×10²⁰ | +0.055 | −131 | −122 | −103 | −122 | −63 | 1.88×10¹⁸ |
| 900 | 10²¹ | +0.171 | −36 | −28 | −11 | −28 | +37 | 3.18×10¹⁸ |

With four different tenths of the k-points left out of the fit, the mean S at 300 K and 10¹⁹ electrons per cm³ is −227.8, −228.3, −227.6 and −228.0.

#### Limits

The error bar on a Seebeck coefficient from the bands alone is its largest change when a tenth of the k-points is left out of the fit. That covers the sampling alone, and not the functional or the model. Two of the holes' bands meet within 0.1 eV of the edge. The series rounds such a crossing, which can move the mass by more than its error bar. Spin–orbit coupling is left out of F2-1 and F2-6, though heavy elements make up much of a band edge in the run that relaxed the cell, so that side's mass is uncertain. No power factor of F2-1 is given for holes. The holes' conductivity mass is over 3 electron masses, so they would go only about an atomic spacing between collisions, and band transport doesn't describe them. No power factor of F2-1 is given for electrons. It would need the static permittivity and the elastic constants of this cell from DFT. The holes are so heavy that they may hop, and the Seebeck coefficient of a band then doesn't apply. The bands are taken as rigid, and as they are at 0 K. Whether the crystal can be doped so far, or survives these temperatures, isn't decided here.
